# Simulated properties of NaB4SbF16, polymorph S2

The nominal charges in NaB4SbF16 are Na +1, B +3, Sb +3 and F -1. A structure search gave the polymorphs and their orderings their names. “The learned potential” is the interatomic potential of that search. Our DFT code, like VASP, is a plane-wave DFT code. These logs supplement a report on the compound, whose other calculations supply the inputs that aren't derived here.

S2, an ordered state, as relaxed in r²SCAN+rVV10 with no U, in fractional coordinates:
P1; a 6.419, b 8.546, c 10.793, α 111.8, β 106.9, γ 91.1
Na 0.728 0.742 0.356
Na 0.439 0.256 0.344
B 0.569 0.765 0.024
B 0.320 0.295 0.022
B 0.176 0.766 0.641
B 0.880 0.167 0.574
B 0.904 0.323 0.268
B 0.193 0.840 0.253
B 0.336 0.254 0.644
B 0.561 0.665 0.583
Sb 0.000 0.621 0.883
Sb 0.770 0.130 0.906
F 0.270 0.979 0.236
F 0.856 0.475 0.259
F 0.892 0.155 0.700
F 0.055 0.659 0.672
F 0.744 0.036 0.459
F 0.313 0.647 0.556
F 0.433 0.241 0.545
F 0.634 0.828 0.610
F 0.851 0.324 0.576
F 0.323 0.887 0.755
F 0.005 0.855 0.287
F 0.107 0.333 0.359
F 0.297 0.413 0.965
F 0.637 0.926 0.042
F 0.690 0.646 0.952
F 0.142 0.156 0.944
F 0.342 0.717 0.927
F 0.515 0.216 0.006
F 0.572 0.745 0.143
F 0.341 0.358 0.162
F 0.295 0.412 0.713
F 0.644 0.619 0.696
F 0.446 0.178 0.734
F 0.583 0.551 0.460
F 0.114 0.139 0.560
F 0.044 0.820 0.546
F 0.349 0.779 0.331
F 0.740 0.235 0.282
F 0.926 0.207 0.122
F 0.119 0.692 0.100
F 0.834 0.367 0.948
F 0.979 0.857 0.924
Na has 6 or 7 F at 2.21–2.59 Å; B has 4 F at 1.35–1.59 Å; Sb has 3 F at 1.91–2.20 Å (uncounted ones from 2.29).
By those neighbours, the Na polyhedra share corners with one another and form isolated groups; the B polyhedra share corners with one another and form isolated groups; no two Sb share an anion. All the bonds between cations and anions together form sheets.

A calculation below may use another cell or other axes, or relax the structure again.

## Charges and bonding of NaB4SbF16 in polymorph S2

Values are for ordering S2 (P1) alone. It stands for 100% of this polymorph's weight at 300 K, which includes any orderings that have no DFT of their own.

Bader's analysis divides space at the surfaces across which the electron density has no gradient, so that each nucleus has a basin. The basins were found in the density of all electrons, rebuilt from the projector-augmented waves, with the weights of Yu and Trinkle in critic2. The smooth valence density was then added up in them, since a grid can't resolve the cusps at the nuclei.

The cell has 44 atoms, and these vectors in Å, which fix the axes x, y and z and all fractional coordinates: a₁ = (6.4189, -0.0031, -0.0084); a₂ = (-0.1668, 8.5440, -0.0194); a₃ = (-3.1181, -4.0467, 9.5070). The density is that of r²SCAN+rVV10 in VASP at 600 eV, on a 4×3×3 mesh of k-points, and is tabulated on a grid of 108×144×180 points.

```
       N       E                     dE             d eps       ncg     rms          rms(c)
DAV:   1    -0.336340728907E+03   -0.33634E+03   -0.95401E+00 13752   0.233E+01    0.310E+00
DAV:   2    -0.336158203399E+03    0.18253E+00   -0.10193E+00 13344   0.107E+01    0.128E+00
DAV:   3    -0.336153676680E+03    0.45267E-02   -0.25025E-01 13920   0.329E+00    0.737E-01
DAV:   4    -0.336153937411E+03   -0.26073E-03   -0.31727E-02 14120   0.173E+00    0.372E-01
DAV:   5    -0.336152160766E+03    0.17766E-02   -0.80916E-03 13248   0.883E-01    0.955E-02
DAV:   6    -0.336151935457E+03    0.22531E-03   -0.24941E-03 14136   0.410E-01    0.521E-02
DAV:   7    -0.336151728627E+03    0.20683E-03   -0.37571E-04 12504   0.207E-01    0.258E-02
DAV:   8    -0.336151660130E+03    0.68496E-04   -0.10404E-04  8560   0.122E-01    0.304E-02
DAV:   9    -0.336151674204E+03   -0.14073E-04   -0.22948E-04 10712   0.116E-01    0.131E-02
DAV:  10    -0.336151683000E+03   -0.87958E-05   -0.31227E-05  5888   0.668E-02
   1 F= -.33615168E+03 E0= -.33615168E+03  d E =-.110691E-24
```

This is critic2's table, with the atoms in order of atomic number. Volumes are in bohr³, each of 0.14818 Å³. The last column has the valence electrons in each basin, and the columns cp, ncp and mult, which label the sites, aren't used. Nor are Pop and Lap, the sums of the whole density and its Laplacian, which the cusps spoil.

```
* Integrated atomic properties
# Integrable properties 1 to 4
# Id   cp   ncp   Name  Z   mult     Volume            Pop             Lap          electrons
  1    1    1      B    5   --   6.96766968E+00  2.47984549E+00 -1.91183673E-01  4.87102708E-01
  2    2    2      B    5   --   6.97812404E+00  2.47711081E+00 -1.26088700E-02  4.87474938E-01
  3    3    3      B    5   --   7.04224841E+00  2.48284219E+00  1.15553767E-01  4.90160620E-01
  4    4    4      B    5   --   7.01088702E+00  2.48990190E+00  2.10486877E-01  4.90152589E-01
  5    5    5      B    5   --   7.14894485E+00  2.48136587E+00  1.39322994E-01  4.91801166E-01
  6    6    6      B    5   --   7.26422241E+00  2.48690764E+00  8.70623686E-03  4.94602326E-01
  7    7    7      B    5   --   7.10110659E+00  2.48265550E+00 -1.19293324E-01  4.90942471E-01
  8    8    8      B    5   --   6.98944221E+00  2.48173518E+00 -1.55276877E-01  4.90689302E-01
  9    9    9      F    9   --   1.13910181E+02  9.85120495E+00  5.68498887E-02  7.85130818E+00
  10   10   10     F    9   --   1.18111627E+02  9.81461816E+00 -4.55326571E-01  7.85160523E+00
  11   11   11     F    9   --   9.68826265E+01  9.84119468E+00 -2.73055097E+00  7.85383706E+00
  12   12   12     F    9   --   9.14573529E+01  9.95825392E+00 -5.99362907E+00  7.84337731E+00
  13   13   13     F    9   --   1.00549931E+02  9.81236392E+00 -5.39819724E-01  7.84117873E+00
  14   14   14     F    9   --   8.59012651E+01  9.87035593E+00  1.12745603E-01  7.84754919E+00
  15   15   15     F    9   --   9.93551434E+01  9.85101847E+00 -1.28975916E+00  7.84851578E+00
  16   16   16     F    9   --   1.01484939E+02  9.82542515E+00  3.21682366E-01  7.85158257E+00
  17   17   17     F    9   --   9.55637738E+01  9.86723540E+00  3.27273578E-01  7.84913301E+00
  18   18   18     F    9   --   9.90998672E+01  9.91896827E+00 -1.67591270E-01  7.84546990E+00
  19   19   19     F    9   --   1.06841615E+02  9.81938995E+00  3.86150222E-01  7.84705291E+00
  20   20   20     F    9   --   1.04236191E+02  9.82877457E+00  2.70335043E-01  7.84176583E+00
  21   21   21     F    9   --   9.57173391E+01  9.83287259E+00 -2.38790264E-01  7.84964894E+00
  22   22   22     F    9   --   1.03765203E+02  9.82372773E+00  6.87807848E-01  7.84497071E+00
  23   23   23     F    9   --   8.84808118E+01  9.81141398E+00 -9.99925192E-01  7.83137814E+00
  24   24   24     F    9   --   9.06713890E+01  9.79692167E+00  1.00826396E+00  7.82245649E+00
  25   25   25     F    9   --   8.28880672E+01  9.85910400E+00  4.06114368E-03  7.81475157E+00
  26   26   26     F    9   --   8.57201802E+01  9.83283491E+00 -1.51044134E-01  7.82520965E+00
  27   27   27     F    9   --   9.94052120E+01  9.84538544E+00  1.58910806E-01  7.84615967E+00
  28   28   28     F    9   --   1.09712503E+02  9.82843281E+00  3.63489280E-01  7.84421793E+00
  29   29   29     F    9   --   9.53296433E+01  9.84537308E+00  1.83993096E-01  7.84469721E+00
  30   30   30     F    9   --   9.13436781E+01  9.82439492E+00 -1.69601958E-01  7.84611131E+00
  31   31   31     F    9   --   9.65054431E+01  9.84834214E+00  1.93141879E-01  7.84606181E+00
  32   32   32     F    9   --   1.01895769E+02  9.86301714E+00 -5.79043380E-02  7.84601206E+00
  33   33   33     F    9   --   8.49026643E+01  9.85296751E+00 -4.13565706E-01  7.84533032E+00
  34   34   34     F    9   --   1.01007584E+02  9.84619786E+00 -7.68576597E-02  7.84501574E+00
  35   35   35     F    9   --   1.10809610E+02  9.82562610E+00 -1.58944942E-01  7.84405288E+00
  36   36   36     F    9   --   1.01825685E+02  9.95835043E+00  1.46566861E-01  7.84722352E+00
  37   37   37     F    9   --   8.47018902E+01  9.93145215E+00  7.20867126E-01  7.79220242E+00
  38   38   38     F    9   --   8.77440873E+01  9.82317506E+00 -7.48342051E-02  7.79090204E+00
  39   39   39     F    9   --   9.96559271E+01  9.72058941E+00 -2.04136044E+00  7.71223102E+00
  40   40   40     F    9   --   9.97855275E+01  9.69088857E+00 -3.73322737E-01  7.71826633E+00
  41   41   41     Na   11  --   5.74619942E+01  1.00442746E+01  6.60966665E-02  6.07574054E+00
  42   42   42     Na   11  --   5.62932177E+01  1.00738182E+01  3.45546495E-01  6.08153011E+00
  43   43   43     Sb   51  --   1.08642384E+02  4.75585045E+01  7.69090600E+00  1.26462727E+01
  44   44   44     Sb   51  --   1.09409205E+02  4.81856447E+01  2.89243334E+00  1.26442554E+01
------------------------------------------------------------------------------------------------
  Sum                            3.51357217E+03  4.50644477E+02 -8.24007529E-12  2.92000000E+02
```

critic2 took 7.5 s, reading the grids included, with 16 threads (Intel(R) Xeon(R) Processor).

The basins hold 292.000 of the cell's 292 valence electrons, and fill 520.66 of its 520.66 Å³. An atom's charge is the valence count that the calculation gives it, less the electrons N in its basin. Its radius is that of a sphere of the basin's volume.

| Site | Atoms | Fractional position | Valence | N | Charge (e) | Volume (Å³) | Radius (Å) |
| --- | --- | --- | --- | --- | --- | --- | --- |
| Na1 | 1 | 0.728 0.742 0.356 | 7 | 6.076 | +0.924 | 8.51 | 1.27 |
| Na2 | 1 | 0.439 0.256 0.344 | 7 | 6.082 | +0.918 | 8.34 | 1.26 |
| B1 | 1 | 0.569 0.765 0.024 | 3 | 0.487 | +2.513 | 1.03 | 0.63 |
| B2 | 1 | 0.320 0.295 0.022 | 3 | 0.487 | +2.513 | 1.03 | 0.63 |
| B3 | 1 | 0.176 0.766 0.641 | 3 | 0.490 | +2.510 | 1.04 | 0.63 |
| B4 | 1 | 0.880 0.167 0.574 | 3 | 0.490 | +2.510 | 1.04 | 0.63 |
| B5 | 1 | 0.904 0.323 0.268 | 3 | 0.492 | +2.508 | 1.06 | 0.63 |
| B6 | 1 | 0.193 0.840 0.253 | 3 | 0.495 | +2.505 | 1.08 | 0.64 |
| B7 | 1 | 0.336 0.254 0.644 | 3 | 0.491 | +2.509 | 1.05 | 0.63 |
| B8 | 1 | 0.561 0.665 0.583 | 3 | 0.491 | +2.509 | 1.04 | 0.63 |
| Sb1 | 1 | 0.000 0.621 0.883 | 15 | 12.646 | +2.354 | 16.10 | 1.57 |
| Sb2 | 1 | 0.770 0.130 0.906 | 15 | 12.644 | +2.356 | 16.21 | 1.57 |
| F1 | 1 | 0.270 0.979 0.236 | 7 | 7.851 | -0.851 | 16.88 | 1.59 |
| F2 | 1 | 0.856 0.475 0.259 | 7 | 7.852 | -0.852 | 17.50 | 1.61 |
| F3 | 1 | 0.892 0.155 0.700 | 7 | 7.854 | -0.854 | 14.36 | 1.51 |
| F4 | 1 | 0.055 0.659 0.672 | 7 | 7.843 | -0.843 | 13.55 | 1.48 |
| F5 | 1 | 0.744 0.036 0.459 | 7 | 7.841 | -0.841 | 14.90 | 1.53 |
| F6 | 1 | 0.313 0.647 0.556 | 7 | 7.848 | -0.848 | 12.73 | 1.45 |
| F7 | 1 | 0.433 0.241 0.545 | 7 | 7.848 | -0.848 | 14.72 | 1.52 |
| F8 | 1 | 0.634 0.828 0.610 | 7 | 7.852 | -0.852 | 15.04 | 1.53 |
| F9 | 1 | 0.851 0.324 0.576 | 7 | 7.849 | -0.849 | 14.16 | 1.50 |
| F10 | 1 | 0.323 0.887 0.755 | 7 | 7.846 | -0.846 | 14.69 | 1.52 |
| F11 | 1 | 0.005 0.855 0.287 | 7 | 7.847 | -0.847 | 15.83 | 1.56 |
| F12 | 1 | 0.107 0.333 0.359 | 7 | 7.842 | -0.842 | 15.45 | 1.54 |
| F13 | 1 | 0.297 0.413 0.965 | 7 | 7.850 | -0.850 | 14.18 | 1.50 |
| F14 | 1 | 0.637 0.926 0.042 | 7 | 7.845 | -0.845 | 15.38 | 1.54 |
| F15 | 1 | 0.690 0.646 0.952 | 7 | 7.831 | -0.831 | 13.11 | 1.46 |
| F16 | 1 | 0.142 0.156 0.944 | 7 | 7.822 | -0.822 | 13.44 | 1.47 |
| F17 | 1 | 0.342 0.717 0.927 | 7 | 7.815 | -0.815 | 12.28 | 1.43 |
| F18 | 1 | 0.515 0.216 0.006 | 7 | 7.825 | -0.825 | 12.70 | 1.45 |
| F19 | 1 | 0.572 0.745 0.143 | 7 | 7.846 | -0.846 | 14.73 | 1.52 |
| F20 | 1 | 0.341 0.358 0.162 | 7 | 7.844 | -0.844 | 16.26 | 1.57 |
| F21 | 1 | 0.295 0.412 0.713 | 7 | 7.845 | -0.845 | 14.13 | 1.50 |
| F22 | 1 | 0.644 0.619 0.696 | 7 | 7.846 | -0.846 | 13.54 | 1.48 |
| F23 | 1 | 0.446 0.178 0.734 | 7 | 7.846 | -0.846 | 14.30 | 1.51 |
| F24 | 1 | 0.583 0.551 0.460 | 7 | 7.846 | -0.846 | 15.10 | 1.53 |
| F25 | 1 | 0.114 0.139 0.560 | 7 | 7.845 | -0.845 | 12.58 | 1.44 |
| F26 | 1 | 0.044 0.820 0.546 | 7 | 7.845 | -0.845 | 14.97 | 1.53 |
| F27 | 1 | 0.349 0.779 0.331 | 7 | 7.844 | -0.844 | 16.42 | 1.58 |
| F28 | 1 | 0.740 0.235 0.282 | 7 | 7.847 | -0.847 | 15.09 | 1.53 |
| F29 | 1 | 0.926 0.207 0.122 | 7 | 7.792 | -0.792 | 12.55 | 1.44 |
| F30 | 1 | 0.119 0.692 0.100 | 7 | 7.791 | -0.791 | 13.00 | 1.46 |
| F31 | 1 | 0.834 0.367 0.948 | 7 | 7.712 | -0.712 | 14.77 | 1.52 |
| F32 | 1 | 0.979 0.857 0.924 | 7 | 7.718 | -0.718 | 14.79 | 1.52 |

For an error bar the charges were found again in r²SCAN with lighter settings: 500 eV, a 2×2×1 mesh, a grid of 90×120×150 points and no rVV10.

```
* Integrated atomic properties
# Integrable properties 1 to 4
# Id   cp   ncp   Name  Z   mult     Volume            Pop             Lap          electrons
  1    1    1      B    5   --   7.05981669E+00  2.48612773E+00 -6.81021968E-01  4.95004097E-01
  2    2    2      B    5   --   7.05723735E+00  2.48396671E+00  2.02874445E-01  4.94678794E-01
  3    3    3      B    5   --   7.11760123E+00  2.50091434E+00  1.61381909E-01  4.97633187E-01
  4    4    4      B    5   --   7.11064107E+00  2.51181691E+00 -1.64578259E+00  4.98311436E-01
  5    5    5      B    5   --   7.22891202E+00  2.48852066E+00 -9.73603711E-01  4.99215773E-01
  6    6    6      B    5   --   7.34411319E+00  2.49426146E+00  2.28547354E-02  5.01900564E-01
  7    7    7      B    5   --   7.17845558E+00  2.48590653E+00 -3.28175832E-02  4.98050107E-01
  8    8    8      B    5   --   7.07523364E+00  2.48451004E+00  2.81808317E-01  4.98113132E-01
  9    9    9      F    9   --   1.13819556E+02  9.80536111E+00 -2.82056957E-01  7.84886249E+00
  10   10   10     F    9   --   1.18231958E+02  1.01982982E+01  5.70274144E-01  7.84918529E+00
  11   11   11     F    9   --   9.69499724E+01  9.81256158E+00 -1.03860451E+00  7.85116643E+00
  12   12   12     F    9   --   9.13300950E+01  1.00426183E+01 -5.43495972E+00  7.84095639E+00
  13   13   13     F    9   --   1.00325186E+02  9.83569453E+00 -6.20986602E-02  7.83790403E+00
  14   14   14     F    9   --   8.56720961E+01  9.80520167E+00  5.56454582E-01  7.84752020E+00
  15   15   15     F    9   --   9.92688892E+01  9.97615618E+00  1.06734170E+00  7.84567749E+00
  16   16   16     F    9   --   1.01520838E+02  9.81493157E+00  1.21629377E+00  7.84871901E+00
  17   17   17     F    9   --   9.55212900E+01  9.79408206E+00  7.94903772E-01  7.84606087E+00
  18   18   18     F    9   --   9.88654013E+01  9.83207389E+00 -8.91883108E-02  7.84175528E+00
  19   19   19     F    9   --   1.06545547E+02  9.78747330E+00 -1.47923320E-01  7.84374379E+00
  20   20   20     F    9   --   1.04181837E+02  9.85996659E+00  4.13854103E-02  7.83889543E+00
  21   21   21     F    9   --   9.54597295E+01  9.82637035E+00  2.02403425E-01  7.84607113E+00
  22   22   22     F    9   --   1.03459237E+02  9.84032197E+00  3.18882109E-01  7.84129355E+00
  23   23   23     F    9   --   8.85199227E+01  9.82514287E+00  4.20498855E-01  7.83058854E+00
  24   24   24     F    9   --   9.05537471E+01  9.85107244E+00 -1.21197156E+00  7.82197207E+00
  25   25   25     F    9   --   8.30855814E+01  9.90177476E+00 -4.04483066E-01  7.81537683E+00
  26   26   26     F    9   --   8.60637173E+01  9.83248914E+00 -8.33300377E-01  7.82578626E+00
  27   27   27     F    9   --   9.94974044E+01  9.77837113E+00  8.58470901E-01  7.84335326E+00
  28   28   28     F    9   --   1.09670210E+02  9.81196065E+00 -8.01253924E-01  7.84155812E+00
  29   29   29     F    9   --   9.52252336E+01  9.78261191E+00  1.09881805E-01  7.84168253E+00
  30   30   30     F    9   --   9.14600963E+01  9.82932003E+00 -7.50909520E-01  7.84408938E+00
  31   31   31     F    9   --   9.61531973E+01  9.88111275E+00  2.40046435E-01  7.84342629E+00
  32   32   32     F    9   --   1.02089986E+02  9.83969265E+00  1.05323573E-01  7.84384683E+00
  33   33   33     F    9   --   8.53392839E+01  9.88285621E+00  5.84526083E-01  7.84663109E+00
  34   34   34     F    9   --   1.01019415E+02  9.83987109E+00 -2.10733614E-01  7.84209364E+00
  35   35   35     F    9   --   1.10188116E+02  9.76944282E+00 -4.66753421E-01  7.84067209E+00
  36   36   36     F    9   --   1.01733805E+02  9.79616171E+00  1.89959235E-01  7.84451730E+00
  37   37   37     F    9   --   8.47874859E+01  9.76551151E+00  6.47884799E-01  7.79340594E+00
  38   38   38     F    9   --   8.79662263E+01  9.89861161E+00  4.03492703E-01  7.79275608E+00
  39   39   39     F    9   --   9.92972675E+01  9.94339537E+00  2.88506387E+00  7.71154326E+00
  40   40   40     F    9   --   9.97802613E+01  9.72365725E+00  1.30289585E+00  7.71787651E+00
  41   41   41     Na   11  --   5.76559133E+01  9.96618830E+00 -7.30402821E-01  6.07683572E+00
  42   42   42     Na   11  --   5.64172627E+01  9.95811705E+00 -6.97139014E-01  6.08242443E+00
  43   43   43     Sb   51  --   1.08710755E+02  4.69437101E+01  3.26665690E+00  1.26448964E+01
  44   44   44     Sb   51  --   1.09645431E+02  4.68655158E+01  4.01527743E-01  1.26436007E+01
  45    --   --    ??   --  --   6.29295747E-02  1.29237277E-04 -1.69243089E-01  1.29245029E-04
  46    --   --    ??   --  --   2.98018838E-01  2.05449683E-04 -1.89733093E-01  2.05564457E-04
  47    --   --    ??   --  --   2.72656286E-02  1.53771500E-05  8.93762550E-04  1.53513719E-05
------------------------------------------------------------------------------------------------
  Sum                            3.51357217E+03  4.48854073E+02 -4.16571682E-12  2.92000002E+02
```

critic2 took 4.8 s, reading the grids included, with 16 threads (Intel(R) Xeon(R) Processor).

Then they were found with those settings in the hybrid HSE06.

```
       N       E                     dE             d eps       ncg     rms          rms(c)
DAV:   1    -0.303585713290E+03   -0.30359E+03   -0.33855E+00  2085   0.105E+01    0.102E+00
DAV:   2    -0.303612856241E+03   -0.27143E-01   -0.21642E-01  2565   0.244E+00    0.902E-01
DAV:   3    -0.303605694106E+03    0.71621E-02   -0.12207E-02  2340   0.634E-01    0.601E-01
DAV:   4    -0.303602938627E+03    0.27555E-02   -0.48224E-03  1590   0.413E-01    0.402E-01
DAV:   5    -0.303601957657E+03    0.98097E-03   -0.16485E-03  1050   0.411E-01    0.289E-01
DAV:   6    -0.303601575944E+03    0.38171E-03   -0.14360E-03  1095   0.353E-01    0.206E-01
DAV:   7    -0.303601439992E+03    0.13595E-03   -0.98332E-04   900   0.384E-01    0.153E-01
DAV:   8    -0.303601476013E+03   -0.36021E-04   -0.14491E-03   960   0.357E-01    0.109E-01
DAV:   9    -0.303601513990E+03   -0.37977E-04   -0.62014E-04   870   0.285E-01    0.838E-02
DAV:  10    -0.303601568010E+03   -0.54020E-04   -0.64875E-04   930   0.298E-01    0.614E-02
DAV:  11    -0.303601598527E+03   -0.30518E-04   -0.31497E-04   840   0.216E-01    0.483E-02
DAV:  12    -0.303601621711E+03   -0.23184E-04   -0.22677E-04   840   0.243E-01    0.362E-02
DAV:  13    -0.303601645959E+03   -0.24248E-04   -0.22968E-04   885   0.195E-01    0.292E-02
DAV:  14    -0.303601663913E+03   -0.17954E-04   -0.16390E-04   840   0.203E-01
   1 F= -.30360166E+03 E0= -.30360166E+03  d E =-.253122E-28
```

```
* Integrated atomic properties
# Integrable properties 1 to 4
# Id   cp   ncp   Name  Z   mult     Volume            Pop             Lap          electrons
  1    1    1      B    5   --   7.25700053E+00  2.50311354E+00 -6.69456192E-01  5.11916529E-01
  2    2    2      B    5   --   7.25741599E+00  2.50105609E+00  2.07436378E-01  5.11699174E-01
  3    3    3      B    5   --   7.30902817E+00  2.51654670E+00  1.46845877E-01  5.13150606E-01
  4    4    4      B    5   --   7.29198740E+00  2.52739426E+00 -1.62829813E+00  5.13762636E-01
  5    5    5      B    5   --   7.42161546E+00  2.50424741E+00 -9.95942768E-01  5.14837709E-01
  6    6    6      B    5   --   7.53540629E+00  2.50969038E+00  2.82223036E-02  5.17231111E-01
  7    7    7      B    5   --   7.37600566E+00  2.50208444E+00 -2.99529351E-02  5.14118345E-01
  8    8    8      B    5   --   7.26433370E+00  2.50085882E+00  2.79980328E-01  5.14337904E-01
  9    9    9      F    9   --   1.13875048E+02  9.80175781E+00 -2.57746947E-01  7.84500764E+00
  10   10   10     F    9   --   1.18302871E+02  1.01945627E+01  5.28898787E-01  7.84529812E+00
  11   11   11     F    9   --   9.70208004E+01  9.81142411E+00 -7.13482536E-01  7.85022738E+00
  12   12   12     F    9   --   9.13465847E+01  1.00415596E+01 -5.34447552E+00  7.84004902E+00
  13   13   13     F    9   --   1.00205296E+02  9.83169114E+00 -7.18791925E-02  7.83370347E+00
  14   14   14     F    9   --   8.55175001E+01  9.79836233E+00  5.38357533E-01  7.84056878E+00
  15   15   15     F    9   --   9.91727737E+01  9.97210636E+00  1.06889487E+00  7.84160094E+00
  16   16   16     F    9   --   1.01609585E+02  9.81219479E+00  1.15735261E+00  7.84607362E+00
  17   17   17     F    9   --   9.55232032E+01  9.79136285E+00  7.97594426E-01  7.84331566E+00
  18   18   18     F    9   --   9.89153332E+01  9.82927643E+00 -6.87108209E-02  7.83912726E+00
  19   19   19     F    9   --   1.06466245E+02  9.78416968E+00 -1.93431662E-01  7.84008514E+00
  20   20   20     F    9   --   1.04118683E+02  9.85664208E+00  2.49820664E-02  7.83527583E+00
  21   21   21     F    9   --   9.54871321E+01  9.82425420E+00  2.04042649E-01  7.84405196E+00
  22   22   22     F    9   --   1.03504909E+02  9.83851006E+00  3.39825973E-01  7.83948531E+00
  23   23   23     F    9   --   8.84862971E+01  9.82477041E+00  2.70541608E-01  7.83032651E+00
  24   24   24     F    9   --   9.05785279E+01  9.85109732E+00 -1.12847345E+00  7.82212760E+00
  25   25   25     F    9   --   8.30489243E+01  9.90187175E+00 -3.92935624E-01  7.81561714E+00
  26   26   26     F    9   --   8.60126514E+01  9.83258140E+00 -8.63288214E-01  7.82595674E+00
  27   27   27     F    9   --   9.93723528E+01  9.77441146E+00  8.31979176E-01  7.83920921E+00
  28   28   28     F    9   --   1.09648737E+02  9.80851648E+00 -7.90590695E-01  7.83793600E+00
  29   29   29     F    9   --   9.52751069E+01  9.77980327E+00 -8.05757280E-02  7.83894336E+00
  30   30   30     F    9   --   9.15120322E+01  9.82805835E+00 -7.02476290E-01  7.84298026E+00
  31   31   31     F    9   --   9.61980444E+01  9.88023455E+00  2.11317415E-01  7.84272104E+00
  32   32   32     F    9   --   1.01950115E+02  9.83552881E+00  6.56232849E-02  7.83954241E+00
  33   33   33     F    9   --   8.51997460E+01  9.87595012E+00  5.81635526E-01  7.83964442E+00
  34   34   34     F    9   --   1.00946523E+02  9.83601910E+00 -1.93273296E-01  7.83816624E+00
  35   35   35     F    9   --   1.10188924E+02  9.76628558E+00 -4.79407533E-01  7.83715310E+00
  36   36   36     F    9   --   1.01622098E+02  9.79217985E+00  2.30480420E-01  7.84023609E+00
  37   37   37     F    9   --   8.47517163E+01  9.76648365E+00  6.53825785E-01  7.79432478E+00
  38   38   38     F    9   --   8.79728707E+01  9.89963670E+00  5.03465901E-01  7.79379976E+00
  39   39   39     F    9   --   9.96016249E+01  9.95188013E+00  2.81819534E+00  7.72034972E+00
  40   40   40     F    9   --   1.00071056E+02  9.73219179E+00  1.28288027E+00  7.72667930E+00
  41   41   41     Na   11  --   5.78088672E+01  9.96553447E+00 -6.38909257E-01  6.07611923E+00
  42   42   42     Na   11  --   5.65579756E+01  9.95750546E+00 -6.75170272E-01  6.08173682E+00
  43   43   43     Sb   51  --   1.07904036E+02  4.69095292E+01  3.33071291E+00  1.26115844E+01
  44   44   44     Sb   51  --   1.08751259E+02  4.68307811E+01  8.97619545E-04  1.26097193E+01
  45    --   --    ??   --  --   3.06129948E-01  1.89117817E-04 -1.86232407E-01  1.90324109E-04
  46    --   --    ??   --  --   2.77997788E-02  1.39313785E-05  7.20409311E-04  1.40310026E-05
------------------------------------------------------------------------------------------------
  Sum                            3.51357217E+03  4.48853920E+02 -3.80052077E-12  2.92000002E+02
```

The error bar is the root of the sum of the squares of the two changes in each element's mean. It covers the settings and the choice between these two functionals, and not the choice of how to divide space.

| Element | First run (e) | Lighter settings (e) | HSE06 (e) | ± |
| --- | --- | --- | --- | --- |
| Na | +0.921 | +0.920 | +0.921 | 0.001 |
| B | +2.510 | +2.502 | +2.486 | 0.018 |
| Sb | +2.355 | +2.356 | +2.389 | 0.034 |
| F | -0.832 | -0.830 | -0.828 | 0.003 |

Hirshfeld's rule divides space otherwise. It shares the density at each point among the atoms in proportion to their free, neutral densities, and usually gives smaller charges. Here it was applied to the smooth valence density of the first run.

```
* Integrated atomic properties
# Integrable properties 1 to 4
# Id   cp   ncp   Name  Z   mult     Volume            Pop             Lap          electrons
  1    1    1      B    5   --   8.51166767E+01  4.69935703E+00  7.12855352E+00  2.72942769E+00
  2    2    2      B    5   --   8.57938735E+01  4.69396091E+00  7.08470799E+00  2.72690388E+00
  3    3    3      B    5   --   8.61396247E+01  4.68747171E+00  7.03785673E+00  2.71763240E+00
  4    4    4      B    5   --   7.94849330E+01  4.70021199E+00  7.03065404E+00  2.72321126E+00
  5    5    5      B    5   --   8.82678096E+01  4.68149468E+00  7.01774770E+00  2.71484710E+00
  6    6    6      B    5   --   9.14675049E+01  4.68341139E+00  6.98491500E+00  2.71403746E+00
  7    7    7      B    5   --   8.63709975E+01  4.69090374E+00  7.05176250E+00  2.72216444E+00
  8    8    8      B    5   --   7.89770414E+01  4.69208841E+00  7.03325150E+00  2.72373995E+00
  9    9    9      F    9   --   7.46892950E+01  9.15285501E+00 -2.29991345E+00  7.14610965E+00
  10   10   10     F    9   --   7.66932532E+01  9.11345586E+00 -2.30129152E+00  7.14365516E+00
  11   11   11     F    9   --   6.62738513E+01  9.14293591E+00 -2.39344581E+00  7.14932432E+00
  12   12   12     F    9   --   6.33615430E+01  9.25117686E+00 -2.45046171E+00  7.12986881E+00
  13   13   13     F    9   --   6.95372876E+01  9.10878985E+00 -2.31664322E+00  7.13050344E+00
  14   14   14     F    9   --   5.97723644E+01  9.06654268E+00 -2.83900879E+00  7.03794453E+00
  15   15   15     F    9   --   6.71018010E+01  9.15204123E+00 -2.30642846E+00  7.14239227E+00
  16   16   16     F    9   --   7.06677572E+01  9.12710880E+00 -2.28917076E+00  7.14643692E+00
  17   17   17     F    9   --   6.83006713E+01  9.17309227E+00 -2.25137321E+00  7.14796518E+00
  18   18   18     F    9   --   7.07926539E+01  9.23804970E+00 -2.21151119E+00  7.15741914E+00
  19   19   19     F    9   --   7.22307922E+01  9.12155010E+00 -2.27307760E+00  7.14204546E+00
  20   20   20     F    9   --   7.08381704E+01  9.13659385E+00 -2.27438773E+00  7.14256670E+00
  21   21   21     F    9   --   6.69520551E+01  9.13966913E+00 -2.30167253E+00  7.14957670E+00
  22   22   22     F    9   --   7.12347349E+01  9.13988703E+00 -2.24616483E+00  7.15427126E+00
  23   23   23     F    9   --   6.24085670E+01  9.10904197E+00 -2.50778588E+00  7.12308337E+00
  24   24   24     F    9   --   6.40056150E+01  9.09978756E+00 -2.49664788E+00  7.11957552E+00
  25   25   25     F    9   --   5.88156496E+01  9.15950243E+00 -2.59689072E+00  7.10942709E+00
  26   26   26     F    9   --   5.92164581E+01  9.11935447E+00 -2.63593332E+00  7.10600241E+00
  27   27   27     F    9   --   6.79470222E+01  9.15015822E+00 -2.28669601E+00  7.14374965E+00
  28   28   28     F    9   --   7.26556154E+01  9.13003667E+00 -2.29816462E+00  7.13892923E+00
  29   29   29     F    9   --   6.85702679E+01  9.16614235E+00 -2.18379122E+00  7.15823510E+00
  30   30   30     F    9   --   6.41800791E+01  9.12272835E+00 -2.41249883E+00  7.13793784E+00
  31   31   31     F    9   --   6.57363412E+01  9.15107997E+00 -2.43679984E+00  7.14264086E+00
  32   32   32     F    9   --   6.85954998E+01  9.15142343E+00 -2.38632929E+00  7.12779164E+00
  33   33   33     F    9   --   5.92017868E+01  9.05507298E+00 -2.82738866E+00  7.04169423E+00
  34   34   34     F    9   --   6.88636387E+01  9.14860900E+00 -2.28162469E+00  7.14021366E+00
  35   35   35     F    9   --   7.39357574E+01  9.12926258E+00 -2.28568844E+00  7.14070737E+00
  36   36   36     F    9   --   6.94834725E+01  9.26179356E+00 -2.29081452E+00  7.14353826E+00
  37   37   37     F    9   --   5.96326172E+01  9.24997267E+00 -2.60391460E+00  7.10583002E+00
  38   38   38     F    9   --   6.13410785E+01  9.15183112E+00 -2.57910217E+00  7.11477880E+00
  39   39   39     F    9   --   7.07999080E+01  9.21690099E+00 -1.96420958E+00  7.20389072E+00
  40   40   40     F    9   --   7.06688859E+01  9.18600161E+00 -1.97630568E+00  7.20882265E+00
  41   41   41     Na   11  --   1.44852173E+02  1.07199983E+01  3.10530381E+00  6.75220228E+00
  42   42   42     Na   11  --   1.42791223E+02  1.07474597E+01  3.07449222E+00  6.75594487E+00
  43   43   43     Sb   51  --   1.92557916E+02  4.91054540E+01  6.65822957E+00  1.42037562E+01
  44   44   44     Sb   51  --   1.97247910E+02  4.97202173E+01  6.59766214E+00  1.41892048E+01
------------------------------------------------------------------------------------------------
  Sum                            3.51357217E+03  4.50644477E+02  7.15099091E-11  2.92000000E+02
```

critic2 took 20.9 s, reading the grids included, with 16 threads (Intel(R) Xeon(R) Processor).

| Element | Valence | Mean N | Hirshfeld charge (e) | Bader charge (e) |
| --- | --- | --- | --- | --- |
| Na | 7 | 6.754 | +0.246 | +0.921 |
| B | 3 | 2.721 | +0.279 | +2.510 |
| Sb | 15 | 14.197 | +0.804 | +2.355 |
| F | 7 | 7.135 | -0.135 | -0.832 |

The nominal charges are oxidation states that were assumed with the composition, and not calculated, so they need not be this structure's. Against them the mean Bader charges are Na +0.92 for +1 (92%), B +2.51 for +3 (84%), Sb +2.35 for +3 (78%) and F -0.83 for -1 (83%).

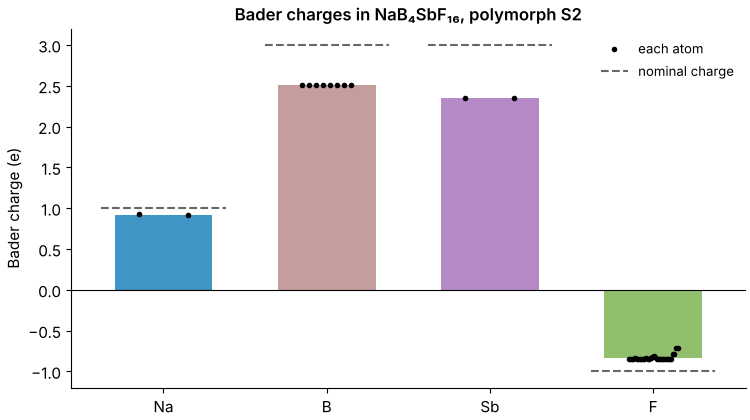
The Bader charge of each atom (dots) and each element's mean (bars), with the assumed nominal charges (dashed).

Neighbours are pairs with no third atom in the sphere that they span, and within 1.2 times either atom's nearest distance, with each distance scaled by the two covalent radii. A contact with under a fifth of the density of the densest one between the same elements is left out, as is one whose line dips twice. Along each pair's straight line the density of all electrons was interpolated, and its least value found. That lies close to the bond critical point of an unbent bond. It is low where closed shells touch, and higher where electrons are shared. Its place divides the distance into two radii.

| Pair | Distance (Å) | In the cell | Least density (e/Å³) | First radius (Å) | Second radius (Å) |
| --- | --- | --- | --- | --- | --- |
| B7–F21 | 1.347 | 1 | 1.354 | 0.44 | 0.90 |
| B3–F10 | 1.349 | 1 | 1.344 | 0.45 | 0.90 |
| B4–F9 | 1.354 | 1 | 1.332 | 0.45 | 0.91 |
| B6–F11 | 1.356 | 1 | 1.314 | 0.45 | 0.91 |
| B3–F26 | 1.357 | 1 | 1.310 | 0.45 | 0.91 |
| B4–F5 | 1.358 | 1 | 1.307 | 0.45 | 0.91 |
| B1–F14 | 1.360 | 1 | 1.302 | 0.45 | 0.91 |
| B1–F19 | 1.360 | 1 | 1.293 | 0.45 | 0.91 |
| B8–F8 | 1.360 | 1 | 1.304 | 0.45 | 0.91 |
| B2–F13 | 1.361 | 1 | 1.294 | 0.45 | 0.91 |
| B6–F27 | 1.361 | 1 | 1.295 | 0.45 | 0.91 |
| B5–F28 | 1.362 | 1 | 1.285 | 0.45 | 0.91 |
| B7–F7 | 1.362 | 1 | 1.284 | 0.45 | 0.91 |
| B5–F12 | 1.363 | 1 | 1.286 | 0.45 | 0.91 |
| B2–F20 | 1.364 | 1 | 1.287 | 0.45 | 0.91 |
| B5–F2 | 1.369 | 1 | 1.264 | 0.45 | 0.92 |
| B6–F1 | 1.370 | 1 | 1.256 | 0.45 | 0.92 |
| B8–F24 | 1.375 | 1 | 1.246 | 0.45 | 0.92 |
| B8–F22 | 1.380 | 1 | 1.212 | 0.46 | 0.92 |
| B3–F4 | 1.385 | 1 | 1.195 | 0.46 | 0.93 |
| B4–F3 | 1.387 | 1 | 1.186 | 0.46 | 0.93 |
| B7–F23 | 1.397 | 1 | 1.148 | 0.46 | 0.94 |
| B1–F15 | 1.427 | 1 | 1.038 | 0.47 | 0.96 |
| B2–F16 | 1.436 | 1 | 1.018 | 0.47 | 0.96 |
| B2–F18 | 1.459 | 1 | 0.928 | 0.48 | 0.98 |
| B1–F17 | 1.468 | 1 | 0.906 | 0.48 | 0.98 |
| B8–F6 | 1.526 | 1 | 0.773 | 0.49 | 1.04 |
| B7–F25 | 1.533 | 1 | 0.758 | 0.49 | 1.04 |
| B4–F25 | 1.563 | 1 | 0.695 | 0.50 | 1.06 |
| B3–F6 | 1.567 | 1 | 0.687 | 0.50 | 1.07 |
| B5–F29 | 1.567 | 1 | 0.684 | 0.50 | 1.07 |
| B6–F30 | 1.586 | 1 | 0.645 | 0.51 | 1.08 |
| Sb2–F31 | 1.909 | 1 | 0.900 | 0.97 | 0.94 |
| Sb1–F32 | 1.917 | 1 | 0.882 | 1.00 | 0.92 |
| Sb1–F30 | 2.074 | 1 | 0.576 | 1.06 | 1.02 |
| Sb2–F29 | 2.083 | 1 | 0.566 | 1.06 | 1.02 |
| Sb1–F17 | 2.177 | 1 | 0.446 | 1.11 | 1.07 |
| Sb2–F18 | 2.204 | 1 | 0.416 | 1.12 | 1.08 |
| Sb2–F16 | 2.291 | 1 | 0.354 | 1.19 | 1.10 |
| Sb1–F15 | 2.304 | 1 | 0.338 | 1.20 | 1.11 |
| Na2–F28 | 2.209 | 1 | 0.147 | 1.04 | 1.17 |
| Na2–F7 | 2.232 | 1 | 0.135 | 1.05 | 1.18 |
| Na1–F19 | 2.237 | 1 | 0.132 | 1.05 | 1.19 |
| Na2–F12 | 2.278 | 1 | 0.122 | 1.05 | 1.23 |
| Na1–F26 | 2.294 | 1 | 0.115 | 1.06 | 1.24 |
| Na2–F1 | 2.294 | 1 | 0.114 | 1.06 | 1.24 |
| Na1–F5 | 2.331 | 1 | 0.104 | 1.07 | 1.26 |
| Na2–F20 | 2.359 | 1 | 0.097 | 1.09 | 1.27 |
| Na2–F24 | 2.378 | 1 | 0.093 | 1.09 | 1.28 |
| Na1–F2 | 2.401 | 1 | 0.083 | 1.10 | 1.30 |
| Na1–F27 | 2.409 | 1 | 0.084 | 1.11 | 1.30 |
| Na1–F11 | 2.429 | 1 | 0.077 | 1.12 | 1.31 |
| Na1–F24 | 2.587 | 1 | 0.055 | 1.19 | 1.40 |

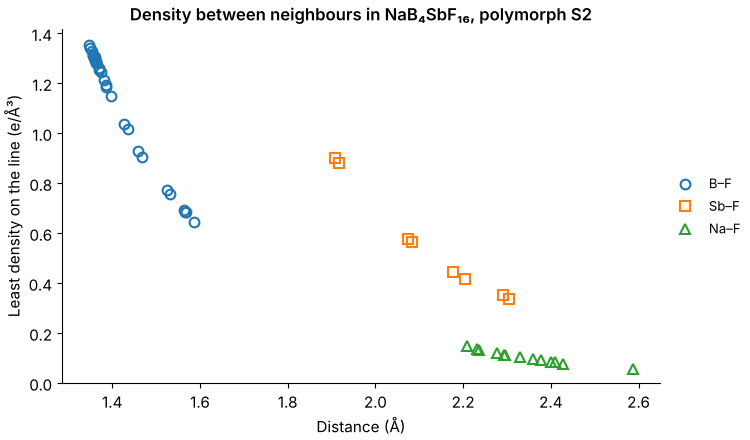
The least electron density on the straight line between each pair of neighbours, against their distance.

This is the density in e/Å³ along the densest contact of each pair of elements, against the share of the way from the first atom to the second.

| Share | B–F, 1.35 Å | Sb–F, 1.91 Å | Na–F, 2.21 Å |
| --- | --- | --- | --- |
| 0.15 | 12.6 | 40 | 12.8 |
| 0.20 | 4.41 | 26.1 | 5.56 |
| 0.25 | 2.04 | 14.9 | 2.33 |
| 0.30 | 1.42 | 7.21 | 0.985 |
| 0.35 | 1.37 | 3.42 | 0.435 |
| 0.40 | 1.52 | 1.77 | 0.219 |
| 0.45 | 1.79 | 1.11 | 0.15 |
| 0.50 | 2.18 | 0.908 | 0.163 |
| 0.55 | 2.72 | 0.952 | 0.242 |
| 0.60 | 3.46 | 1.21 | 0.411 |
| 0.65 | 4.52 | 1.71 | 0.743 |
| 0.70 | 5.96 | 2.58 | 1.39 |
| 0.75 | 7.8 | 4.02 | 2.59 |
| 0.80 | 10 | 6.28 | 4.78 |
| 0.85 | 14.4 | 9.38 | 8.34 |

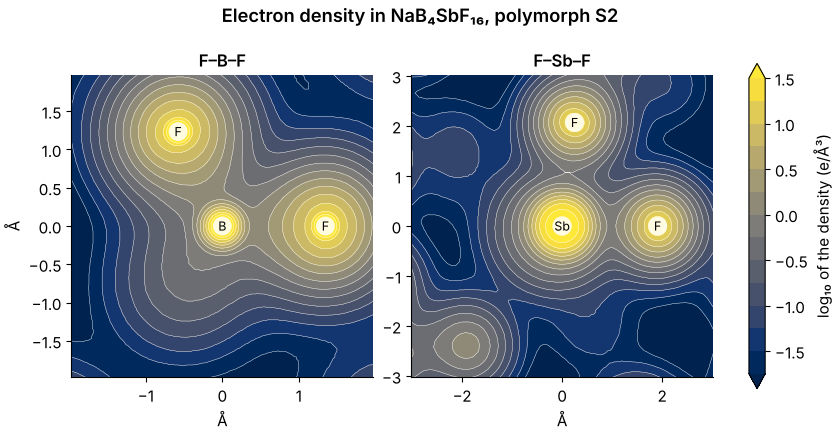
The density of all electrons in planes through F–B–F and F–Sb–F, with contours a quarter of a decade apart. Atoms within 0.35 Å of a plane are labelled.

The electron localisation function, ELF, is near 1 where electrons pair, 0.5 in a uniform gas, and near 0 between closed shells. It was found from the smooth valence orbitals on a grid of 40×54×70 points, so it is only qualitative near a nucleus, and means nothing inside the cores. These are its values along the same lines.

| Share | B–F | Sb–F | Na–F |
| --- | --- | --- | --- |
| 0.25 | 0.40 | 0.04 | 0.31 |
| 0.30 | 0.61 | 0.09 | 0.32 |
| 0.35 | 0.74 | 0.18 | 0.18 |
| 0.40 | 0.82 | 0.25 | 0.05 |
| 0.45 | 0.85 | 0.28 | 0.02 |
| 0.50 | 0.85 | 0.32 | 0.05 |
| 0.55 | 0.85 | 0.42 | 0.26 |
| 0.60 | 0.83 | 0.59 | 0.58 |
| 0.65 | 0.80 | 0.73 | 0.77 |
| 0.70 | 0.74 | 0.78 | 0.83 |
| 0.75 | 0.67 | 0.78 | 0.84 |

| Pair | Mean ELF where the density is least |
| --- | --- |
| B–F | 0.62 |
| Sb–F | 0.22 |
| Na–F | 0.01 |

Only the outer shell of B counts in this ELF, which raises it beside that element even where a bond is ionic. A high value there doesn't show covalent bonding.

Its maxima above 0.6 that lie over 0.45 Å from every nucleus mark bonding pairs, lone pairs, or the closed outer shell of an anion or a cation. One this close to a heavy atom can lie inside its core. In a void with almost no density the function is unreliable. Those over 0.5 Å beyond the nearest atom's covalent radius aren't listed. This is the highest beside each site.

| Nearest site | ELF | Fractional position | Distance (Å) | Next nearest | Its distance (Å) |
| --- | --- | --- | --- | --- | --- |
| F25 | 0.87 | 0.125 0.074 0.543 | 0.53 | B7 | 1.79 |
| F6 | 0.87 | 0.275 0.630 0.500 | 0.55 | B8 | 1.76 |
| F17 | 0.87 | 0.325 0.741 0.886 | 0.54 | B1 | 1.76 |
| F29 | 0.87 | 0.950 0.148 0.129 | 0.56 | B5 | 1.79 |
| F4 | 0.87 | 0.975 0.630 0.629 | 0.56 | B3 | 1.66 |
| F16 | 0.87 | 0.150 0.111 0.971 | 0.56 | B2 | 1.70 |
| F15 | 0.86 | 0.700 0.593 0.971 | 0.57 | B1 | 1.71 |
| F22 | 0.86 | 0.600 0.556 0.686 | 0.57 | B8 | 1.67 |
| F18 | 0.86 | 0.525 0.167 0.029 | 0.55 | B2 | 1.73 |
| F30 | 0.86 | 0.100 0.630 0.100 | 0.55 | B6 | 1.87 |
| F27 | 0.86 | 0.325 0.741 0.357 | 0.55 | B6 | 1.70 |
| F11 | 0.86 | 0.950 0.889 0.257 | 0.56 | B6 | 1.63 |
| F28 | 0.86 | 0.775 0.185 0.300 | 0.55 | B5 | 1.62 |
| F5 | 0.86 | 0.700 0.056 0.414 | 0.57 | B4 | 1.67 |
| F26 | 0.86 | 0.100 0.852 0.529 | 0.56 | B3 | 1.60 |
| F23 | 0.86 | 0.400 0.185 0.771 | 0.55 | B7 | 1.64 |
| F14 | 0.86 | 0.625 0.981 0.086 | 0.56 | B1 | 1.71 |
| F10 | 0.86 | 0.350 0.870 0.800 | 0.54 | B3 | 1.64 |
| F9 | 0.86 | 0.850 0.333 0.529 | 0.54 | B4 | 1.66 |
| F20 | 0.86 | 0.375 0.426 0.186 | 0.55 | B2 | 1.63 |
| F21 | 0.86 | 0.325 0.463 0.700 | 0.56 | B7 | 1.67 |
| F2 | 0.86 | 0.925 0.519 0.257 | 0.59 | B5 | 1.72 |
| F13 | 0.86 | 0.350 0.407 0.929 | 0.58 | B2 | 1.68 |
| F24 | 0.86 | 0.550 0.481 0.443 | 0.57 | B8 | 1.71 |
| F8 | 0.86 | 0.600 0.852 0.571 | 0.52 | B8 | 1.67 |
| F7 | 0.86 | 0.475 0.185 0.529 | 0.55 | B7 | 1.68 |
| F12 | 0.86 | 0.175 0.370 0.357 | 0.55 | B5 | 1.68 |
| F1 | 0.86 | 0.200 0.000 0.200 | 0.58 | B6 | 1.67 |
| F3 | 0.86 | 0.950 0.111 0.714 | 0.56 | B4 | 1.70 |
| F19 | 0.86 | 0.525 0.685 0.129 | 0.53 | B1 | 1.61 |
| F31 | 0.86 | 0.800 0.407 0.986 | 0.53 | Sb2 | 2.18 |
| F32 | 0.86 | 0.050 0.889 0.971 | 0.55 | Sb1 | 2.10 |
| B1 | 0.85 | 0.575 0.759 0.086 | 0.68 | F19 | 0.68 |
| B5 | 0.85 | 0.825 0.278 0.271 | 0.65 | F28 | 0.71 |
| B7 | 0.85 | 0.325 0.333 0.686 | 0.68 | F21 | 0.68 |
| B6 | 0.85 | 0.225 0.907 0.243 | 0.66 | F1 | 0.71 |
| B8 | 0.85 | 0.600 0.648 0.643 | 0.69 | F22 | 0.70 |
| B4 | 0.85 | 0.875 0.241 0.571 | 0.64 | F9 | 0.72 |
| B3 | 0.85 | 0.100 0.796 0.600 | 0.68 | F26 | 0.69 |
| Sb1 | 0.81 | 0.975 0.444 0.814 | 1.39 | F31 | 2.19 |
| Sb2 | 0.80 | 0.700 0.963 0.829 | 1.35 | F8 | 2.11 |

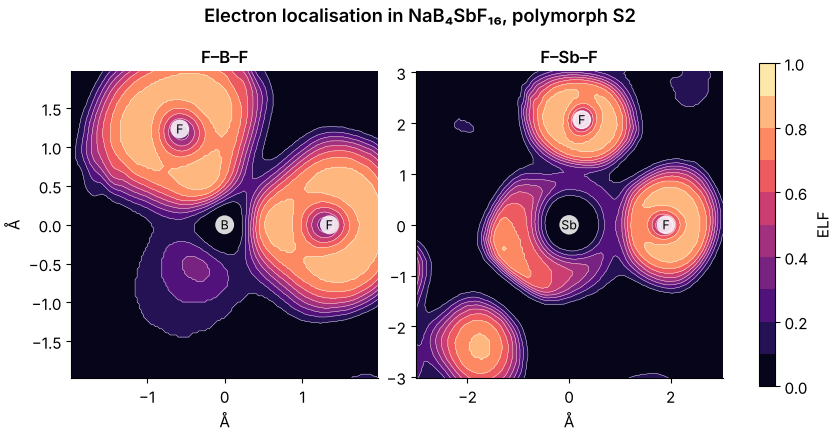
The electron localisation function of the valence electrons in planes through F–B–F and F–Sb–F. Atoms within 0.35 Å of a plane are labelled, and values inside their cores mean nothing. Any specks or ragged edges where the density is low are numerical noise.

VASP averages an electron's electrostatic energy in the smooth density over a small sphere round each nucleus. Between atoms of one element, a lower energy tends to bind the core electrons more tightly. It isn't a core level, which also feels exchange and correlation, and the true shape of the atom's own shells inside its sphere. So calculated core levels can split by more or less. These are VASP's values in eV, with the atoms in order of atomic number.

```
 average (electrostatic) potential at core
       1 -34.1396       2 -34.3130       3 -34.2461       4 -34.1007       5 -34.0118
       6 -33.9066       7 -34.1021       8 -34.2907       9-121.6121      10-121.6431
      11-121.9586      12-122.1106      13-121.6541      14-123.0055      15-121.7320
      16-121.7770      17-121.5028      18-121.6947      19-121.4284      20-121.6126
      21-121.8295      22-121.5979      23-122.3417      24-122.5327      25-122.5843
      26-122.7151      27-121.6705      28-121.7855      29-121.4735      30-122.0911
      31-122.0226      32-121.9764      33-122.8432      34-121.7849      35-121.4784
      36-121.6168      37-122.6092      38-122.4501      39-121.7394      40-121.6831
      41 -51.1640      42 -51.0804      43 -92.7834      44 -92.9144
```

| Site | Energy at the core (eV) | Below the element's mean (eV) | Madelung potential of the Bader charges (V) | Of the nominal charges (V) |
| --- | --- | --- | --- | --- |
| Na1 | -51.164 | +0.04 | -11.58 | -13.29 |
| Na2 | -51.080 | -0.04 | -11.60 | -13.36 |
| B1 | -34.140 | 0.00 | -31.60 | -37.90 |
| B2 | -34.313 | +0.17 | -31.23 | -37.48 |
| B3 | -34.246 | +0.11 | -30.00 | -35.45 |
| B4 | -34.101 | -0.04 | -30.29 | -35.77 |
| B5 | -34.012 | -0.13 | -31.80 | -38.31 |
| B6 | -33.907 | -0.23 | -31.82 | -38.35 |
| B7 | -34.102 | -0.04 | -29.98 | -35.35 |
| B8 | -34.291 | +0.15 | -30.06 | -35.54 |
| Sb1 | -92.783 | -0.07 | -20.32 | -25.81 |
| Sb2 | -92.914 | +0.07 | -20.35 | -25.87 |
| F1 | -121.612 | -0.34 | +13.13 | +15.15 |
| F2 | -121.643 | -0.31 | +13.15 | +15.17 |
| F3 | -121.959 | 0.00 | +15.39 | +18.66 |
| F4 | -122.111 | +0.16 | +14.87 | +18.11 |
| F5 | -121.654 | -0.30 | +13.27 | +15.78 |
| F6 | -123.005 | +1.05 | +17.04 | +20.51 |
| F7 | -121.732 | -0.22 | +14.63 | +17.50 |
| F8 | -121.777 | -0.18 | +15.09 | +18.19 |
| F9 | -121.503 | -0.45 | +14.55 | +17.60 |
| F10 | -121.695 | -0.26 | +15.02 | +18.21 |
| F11 | -121.428 | -0.53 | +13.02 | +15.17 |
| F12 | -121.613 | -0.34 | +13.37 | +15.69 |
| F13 | -121.829 | -0.13 | +14.44 | +17.12 |
| F14 | -121.598 | -0.36 | +13.37 | +15.75 |
| F15 | -122.342 | +0.39 | +13.82 | +16.55 |
| F16 | -122.533 | +0.58 | +13.80 | +16.62 |
| F17 | -122.584 | +0.63 | +13.67 | +16.73 |
| F18 | -122.715 | +0.76 | +13.80 | +16.65 |
| F19 | -121.671 | -0.28 | +13.21 | +15.28 |
| F20 | -121.785 | -0.17 | +13.13 | +15.17 |
| F21 | -121.474 | -0.48 | +14.75 | +17.97 |
| F22 | -122.091 | +0.14 | +15.24 | +18.53 |
| F23 | -122.023 | +0.07 | +15.19 | +18.53 |
| F24 | -121.976 | +0.02 | +13.69 | +16.16 |
| F25 | -122.843 | +0.89 | +17.05 | +20.61 |
| F26 | -121.785 | -0.17 | +14.50 | +17.34 |
| F27 | -121.478 | -0.48 | +13.00 | +15.22 |
| F28 | -121.617 | -0.34 | +13.13 | +15.27 |
| F29 | -122.609 | +0.65 | +12.21 | +14.88 |
| F30 | -122.450 | +0.50 | +12.35 | +15.12 |
| F31 | -121.739 | -0.22 | +8.81 | +11.93 |
| F32 | -121.683 | -0.27 | +8.82 | +11.92 |

The Madelung potentials are Ewald sums over point charges at the other nuclei. A higher one binds electrons more tightly, but it leaves out the atom's own charge and the shapes of its neighbours, so it need not follow small shifts. Their energy, E = ½ Σ qV, is -12.55 eV per atom with the Bader charges and -18.10 with the nominal ones.

## Inelastic neutron scattering of polymorph S2

The phonons here are calculated in the learned interatomic potential that was used for the structure search.

A neutron that creates a phonon loses that phonon's energy, so the scattering at each momentum transfer Q maps the spectrum. For one mode of angular frequency ω and eigenvector e, the strength is |Σ b·exp(−Q·U·Q/2)·(Q·e)/√m|²·(n + 1)·ħ/(2ω). Σ runs over the primitive cell's N atoms, b is the natural element's coherent scattering length in pymatgen's table, U the atom's mean square displacement, m its mass and n the mode's occupation. The dynamical matrix is taken at Q with the atoms' positions in its phases, so e already holds the phase factor through which the atoms interfere. S(Q, E) is the sum of the strengths in an energy bin, averaged over the directions of Q, and divided by N and by the bin's width. Modes under 0.1 THz are left out.

Polymorph S2's values are those of ordering S2 (P1, 44 atoms) alone. It stands for 100% of the weight at 300 K, which is its own and that of any other orderings that weren't calculated and are assigned to it. It is periodic, so disorder among the sites isn't included.

### Polymorph S2

The phonons are the learned potential's, from a supercell of 3344 atoms. In each of 40 shells of Q, 0.25 1/Å thick, 100 vectors were drawn at random. The table gives S(Q, E) in thousandths of fm² per meV and atom, averaged over ranges of Q in 1/Å. Empty rows are skipped. Below the optical modes the scattering comes from few of the vectors, and is the least sure. Warming fills the low modes, but its thermal factor also weakens every one-phonon line, so the warm spectrum can lie under the cold one at high energies.

| Energy (meV) | 20 K, Q 0 to 2 | 20 K, Q 2 to 4 | 20 K, Q 4 to 6 | 20 K, Q 6 to 8 | 20 K, Q 8 to 10 | 300 K, Q 2 to 10 |
| --- | --- | --- | --- | --- | --- | --- |
| 0.0 to 2.6 | 5.8 | 37.2 | 121.6 | 172.3 | 207.8 | 304.5 |
| 2.6 to 5.2 | 8.5 | 86.4 | 211.9 | 328.2 | 484.4 | 410.7 |
| 5.2 to 7.8 | 10.2 | 85.0 | 220.4 | 341.5 | 483.6 | 304.7 |
| 7.8 to 10.3 | 9.9 | 75.5 | 184.2 | 297.9 | 420.0 | 205.1 |
| 10.3 to 12.9 | 8.7 | 59.4 | 150.9 | 232.7 | 336.9 | 139.7 |
| 12.9 to 15.5 | 5.2 | 38.2 | 94.0 | 152.2 | 212.9 | 82.6 |
| 15.5 to 18.1 | 4.0 | 30.6 | 70.6 | 118.7 | 169.0 | 58.8 |
| 18.1 to 20.7 | 3.0 | 18.4 | 45.2 | 74.5 | 105.0 | 34.3 |
| 20.7 to 23.3 | 1.9 | 10.4 | 27.4 | 43.5 | 59.9 | 18.7 |
| 23.3 to 25.9 | 0.9 | 4.8 | 12.4 | 20.3 | 29.6 | 9.1 |
| 25.9 to 28.5 | 2.4 | 13.5 | 33.7 | 57.2 | 80.8 | 22.3 |
| 28.5 to 31.0 | 1.0 | 4.1 | 11.2 | 18.4 | 25.9 | 7.5 |
| 31.0 to 33.6 | 0.8 | 4.8 | 12.8 | 20.2 | 26.5 | 5.5 |
| 33.6 to 36.2 | 1.6 | 7.1 | 17.9 | 28.2 | 39.3 | 7.7 |
| 36.2 to 38.8 | 0.6 | 3.1 | 8.8 | 13.7 | 18.0 | 3.7 |
| 38.8 to 41.4 | 0.2 | 1.6 | 4.3 | 7.4 | 8.8 | 1.8 |
| 41.4 to 44.0 | 1.2 | 6.4 | 17.3 | 27.9 | 35.5 | 7.1 |
| 44.0 to 46.6 | 1.9 | 9.0 | 25.0 | 40.1 | 52.3 | 9.5 |
| 46.6 to 49.2 | 0.4 | 1.8 | 4.8 | 8.0 | 10.3 | 2.5 |
| 49.2 to 51.7 | 0.3 | 1.5 | 4.9 | 6.7 | 8.4 | 1.3 |
| 51.7 to 54.3 | 0.3 | 1.5 | 4.7 | 7.2 | 9.9 | 1.9 |
| 54.3 to 56.9 | 0.0 | 0.1 | 0.2 | 0.3 | 0.4 | 0.1 |
| 56.9 to 59.5 | 0.7 | 4.1 | 11.9 | 21.4 | 25.7 | 5.5 |
| 59.5 to 62.1 | 0.6 | 3.3 | 14.2 | 20.2 | 27.5 | 5.5 |
| 62.1 to 64.7 | 1.2 | 5.8 | 28.8 | 39.2 | 53.1 | 10.1 |
| 64.7 to 67.3 | 0.7 | 3.2 | 14.7 | 20.8 | 29.7 | 5.5 |
| 67.3 to 69.9 | 0.7 | 3.7 | 15.7 | 22.6 | 31.4 | 6.6 |
| 69.9 to 72.4 | 0.3 | 2.5 | 10.0 | 13.5 | 20.1 | 4.0 |
| 72.4 to 75.0 | 0.1 | 0.8 | 1.6 | 3.5 | 3.6 | 1.1 |
| 75.0 to 77.6 | 0.2 | 1.6 | 3.8 | 7.5 | 8.6 | 2.3 |
| 77.6 to 80.2 | 0.3 | 1.6 | 5.4 | 8.1 | 12.0 | 2.6 |
| 80.2 to 82.8 | 0.3 | 1.8 | 6.2 | 9.5 | 13.6 | 2.9 |
| 82.8 to 85.4 | 0.1 | 0.5 | 1.7 | 3.2 | 3.7 | 0.8 |
| 85.4 to 88.0 | 0.0 | 0.0 | 0.0 | 0.0 | 0.0 | 0.0 |
| 88.0 to 90.5 | 0.6 | 1.4 | 6.3 | 9.8 | 12.8 | 2.5 |
| 93.1 to 95.7 | 0.5 | 1.5 | 4.8 | 9.0 | 10.2 | 2.6 |
| 95.7 to 98.3 | 0.1 | 0.2 | 0.6 | 1.1 | 1.3 | 0.3 |
| 103.5 to 106.1 | 0.6 | 1.3 | 5.2 | 8.4 | 10.7 | 2.1 |
| 106.1 to 108.7 | 0.3 | 1.6 | 3.3 | 6.3 | 9.5 | 2.2 |
| 108.7 to 111.2 | 0.3 | 1.4 | 3.3 | 6.0 | 8.1 | 1.8 |
| 111.2 to 113.8 | 0.1 | 0.9 | 2.0 | 3.4 | 4.8 | 1.3 |
| 113.8 to 116.4 | 0.1 | 0.5 | 0.8 | 1.7 | 2.3 | 0.6 |
| 116.4 to 119.0 | 0.0 | 0.4 | 0.6 | 1.7 | 1.8 | 0.5 |
| 119.0 to 121.6 | 0.2 | 1.6 | 3.1 | 5.9 | 7.7 | 1.9 |
| 121.6 to 124.2 | 0.1 | 0.9 | 1.7 | 3.3 | 4.8 | 1.1 |
| 131.9 to 134.5 | 0.1 | 0.8 | 1.3 | 3.2 | 4.0 | 1.0 |
| 134.5 to 137.1 | 0.2 | 1.8 | 2.6 | 6.1 | 8.0 | 2.0 |
| 137.1 to 139.7 | 0.0 | 0.0 | 0.0 | 0.0 | 0.0 | 0.0 |
| 139.7 to 142.3 | 0.1 | 1.4 | 1.8 | 4.2 | 5.8 | 1.3 |
| 142.3 to 144.9 | 0.1 | 1.3 | 1.9 | 4.4 | 6.0 | 1.4 |
| 144.9 to 147.5 | 0.1 | 1.3 | 1.7 | 3.8 | 5.6 | 1.1 |
| 147.5 to 150.0 | 0.1 | 1.4 | 1.8 | 4.1 | 5.9 | 1.2 |
| 150.0 to 152.6 | 0.2 | 2.7 | 3.7 | 8.5 | 12.1 | 2.4 |
| 152.6 to 155.2 | 0.2 | 3.4 | 4.2 | 10.2 | 15.0 | 3.0 |
| 155.2 to 157.8 | 0.1 | 2.0 | 2.7 | 5.9 | 8.5 | 1.8 |
| 157.8 to 160.4 | 0.1 | 1.5 | 1.9 | 4.6 | 6.8 | 1.4 |
| 160.4 to 163.0 | 0.1 | 1.6 | 2.2 | 5.3 | 6.8 | 1.5 |
| 163.0 to 165.6 | 0.1 | 1.1 | 1.5 | 3.8 | 5.2 | 1.1 |
| 165.6 to 168.2 | 0.0 | 0.1 | 0.1 | 0.2 | 0.3 | 0.1 |

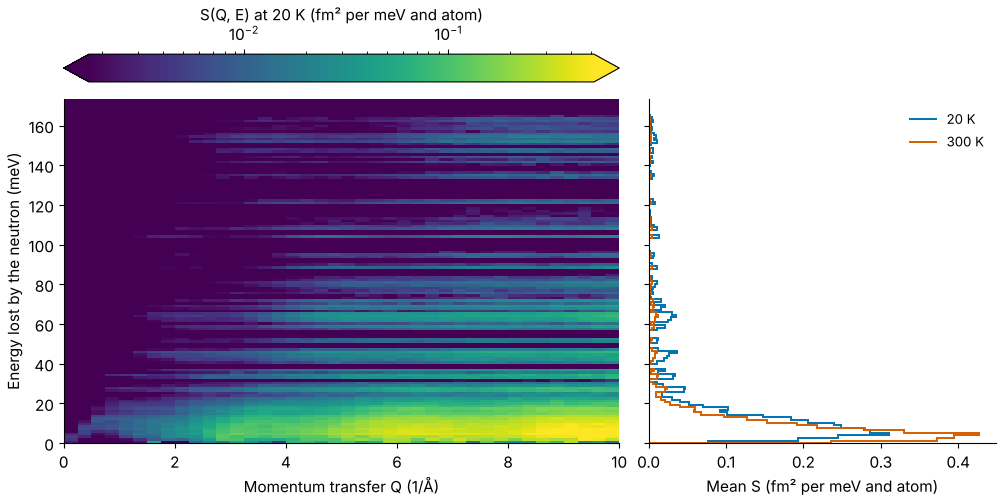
The coherent one-phonon scattering by a powder of S2 at 20 K (left, on a logarithmic scale), and its mean over Q from 2 to 10 1/Å at two temperatures (right). The speckle comes from sampling 100 vectors in each shell of Q.

These are the peaks of the mean spectrum at 20 K. A peak is a bin, 1.29 meV wide, that stands over three combined standard errors above the dip between it and any higher one. The search starts after the first bin that lies wholly above 0.1 THz, and at most the ten highest are listed.

| Energy (meV) | THz | S (fm² per meV and atom) | Standard error of S over ten batches of directions |
| --- | --- | --- | --- |
| 4.5 | 1.09 | 0.3105 | ±0.0068 |
| 17.5 | 4.22 | 0.1023 | ±0.0013 |
| 27.8 | 6.72 | 0.0471 | ±0.0007 |
| 34.3 | 8.29 | 0.0346 | ±0.0009 |
| 36.9 | 8.91 | 0.0218 | ±0.0002 |
| 45.9 | 11.10 | 0.0371 | ±0.0004 |
| 58.9 | 14.23 | 0.0208 | ±0.0003 |
| 64.0 | 15.48 | 0.0350 | ±0.0004 |
| 69.2 | 16.73 | 0.0211 | ±0.0003 |
| 71.8 | 17.36 | 0.0160 | ±0.0005 |

### Limits

As a test, six supercells were drawn from the harmonic phonons' own distribution of displacements, with zero-point motion. This is the rms force that the harmonic constants miss in them, as a share of the whole, at the first of 100, 300 and 600 K where it passes 40%. The test's supercell is smaller than the phonons', and has harmonic constants of its own. A large share need not shift an element's mean frequency much.

| T (K) | All atoms of S2 | B | F | Na | Sb |
| --- | --- | --- | --- | --- | --- |
| 100 | 28% | 25% | 30% | 41% | 25% |
| 300 | 56% | 37% | 65% | 68% | 38% |

The bars cover the sampling alone. Incoherent scattering, absorption, scattering by several phonons and the modes' widths are left out, as is which Q and E an instrument can reach. With the force constants interpolated between the supercell's own wave vectors, S2 has imaginary modes down to 0.14i THz, which are left out of any sum that meets them. At q = (1/2, 0, 1/2) in the conventional cell's reciprocal axes, interpolation gives 0.14i THz, and a supercell that holds that wave vector gives 0.21 THz. So that mode is an artefact of the interpolation. In S2 56% of the rms force at 300 K isn't harmonic, so its values at that temperature and above are rough. For Na in S2 41% of the rms force isn't harmonic at 100 K, so that element's motion is rough from there. No separate long-range electric term is added to the phonons, so the splitting of longitudinal from transverse optical modes is missing at Γ and rough near it. Neutrons are strongly absorbed by natural B, and that absorption is left out.

## Powder patterns and thermal motion of polymorph S2

DFT here is VASP in r²SCAN+rVV10.

The phonons here are calculated in the learned interatomic potential that was used for the structure search.

A powder pattern is how a laboratory would recognise the phase. The lines' places follow from the cell by Bragg's law, λ = 2d sin θ, and their strengths from the structure factor F = Σ f·exp(−2π² g·U·g)·exp(2πi g·r), summed over the atoms. Here g is the reciprocal vector of length 1/d, r an atom's place, U its tensor of mean square displacements, and f its scattering strength. For X-rays f starts at the atomic number and falls with sin θ/λ, and for neutrons it's a fixed length, which doesn't grow with the atomic number. Both come from standard tables for neutral, natural atoms. The wavelength is set to λ = 1.5406 Å (copper Kα₁) throughout.

Polymorph S2's values are those of ordering S2 (P1, 44 atoms) alone. It stands for 100% of the weight at 300 K, which is its own and that of any other orderings that weren't calculated and are assigned to it. It is periodic, so disorder among the sites isn't included.

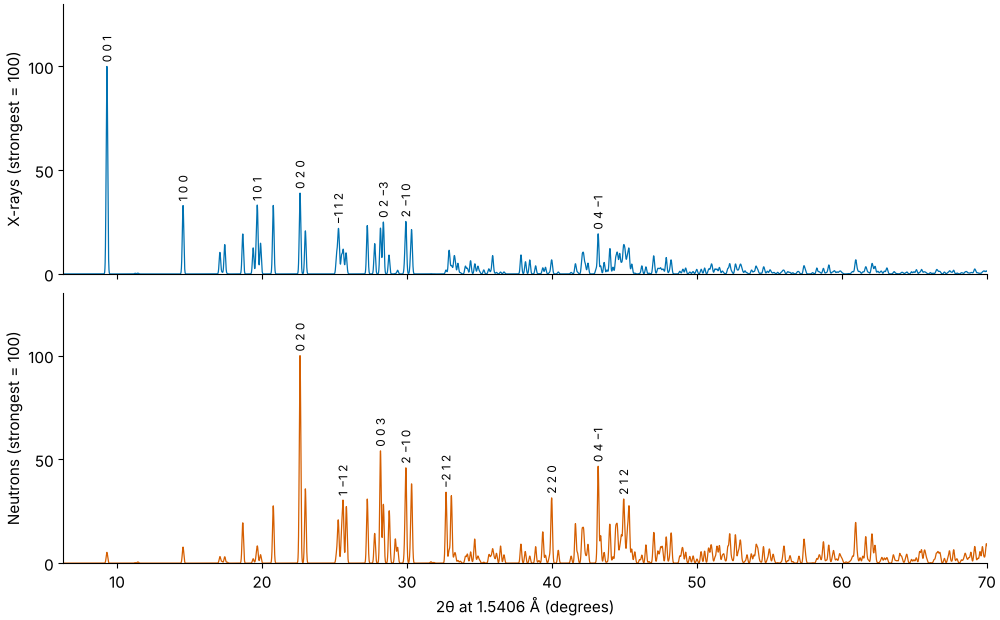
The calculated powder pattern of S2, for X-rays (top) and neutrons (bottom). Lines are given a full width of 0.12°, and some strong peaks are labelled, in the conventional cell of S2, by the reflection that adds the most at their top.

### Polymorph S2

DFT's static cell, in P1, has a = 6.419, b = 8.546 and c = 10.793 Å, with α = 111.8°, β = 106.9° and γ = 91.1°. No thermal expansion could be calculated for it, so that cell is used, and a warm sample's lines would shift.

#### Thermal motion

An atom of mass m has U = Σ E·e·e*/(m·ω²), averaged over the mesh's wave vectors and summed over the branches, where E is a mode's energy with its zero-point part and e the atom's part of its eigenvector. These come from the learned potential's harmonic phonons, on a mesh of 10×8×6. A finite mesh misses a little of the longest waves' motion. At 300 K the distinct sites have the following, in Å², with B = 8π²U for the mean.

| Element and Wyckoff letter | x | y | z | Least U | Middle | Greatest | Mean U | B |
| --- | --- | --- | --- | --- | --- | --- | --- | --- |
| B a | 0.5685 | 0.7652 | 0.0237 | 0.0113 | 0.0191 | 0.0255 | 0.0187 | 1.47 |
| B a | 0.3199 | 0.2947 | 0.0224 | 0.0117 | 0.0180 | 0.0219 | 0.0172 | 1.36 |
| B a | 0.1757 | 0.7665 | 0.6409 | 0.0163 | 0.0175 | 0.0239 | 0.0192 | 1.52 |
| B a | 0.8799 | 0.1668 | 0.5736 | 0.0157 | 0.0208 | 0.0401 | 0.0255 | 2.02 |
| B a | 0.9044 | 0.3231 | 0.2680 | 0.0177 | 0.0236 | 0.0350 | 0.0255 | 2.01 |
| B a | 0.1928 | 0.8400 | 0.2526 | 0.0181 | 0.0197 | 0.0358 | 0.0245 | 1.94 |
| B a | 0.3356 | 0.2541 | 0.6442 | 0.0161 | 0.0182 | 0.0285 | 0.0209 | 1.65 |
| B a | 0.5606 | 0.6646 | 0.5831 | 0.0157 | 0.0224 | 0.0275 | 0.0219 | 1.73 |
| F a | 0.2704 | 0.9786 | 0.2355 | 0.0247 | 0.0521 | 0.0556 | 0.0441 | 3.48 |
| F a | 0.8559 | 0.4749 | 0.2595 | 0.0239 | 0.0492 | 0.0763 | 0.0498 | 3.93 |
| F a | 0.8922 | 0.1550 | 0.7002 | 0.0235 | 0.0570 | 0.1500 | 0.0768 | 6.07 |
| F a | 0.0549 | 0.6587 | 0.6722 | 0.0178 | 0.0262 | 0.0417 | 0.0286 | 2.26 |
| F a | 0.7443 | 0.0364 | 0.4589 | 0.0177 | 0.0343 | 0.0489 | 0.0336 | 2.66 |
| F a | 0.3129 | 0.6474 | 0.5565 | 0.0165 | 0.0226 | 0.0552 | 0.0314 | 2.48 |
| F a | 0.4333 | 0.2409 | 0.5449 | 0.0171 | 0.0729 | 0.1179 | 0.0693 | 5.47 |
| F a | 0.6335 | 0.8283 | 0.6104 | 0.0232 | 0.0386 | 0.0675 | 0.0431 | 3.40 |
| F a | 0.8507 | 0.3242 | 0.5760 | 0.0241 | 0.0365 | 0.1656 | 0.0754 | 5.95 |
| F a | 0.3230 | 0.8873 | 0.7552 | 0.0204 | 0.0297 | 0.0517 | 0.0339 | 2.68 |
| F a | 0.0049 | 0.8553 | 0.2869 | 0.0171 | 0.0361 | 0.0786 | 0.0439 | 3.47 |
| F a | 0.1066 | 0.3332 | 0.3595 | 0.0192 | 0.0307 | 0.0948 | 0.0482 | 3.81 |
| F a | 0.2972 | 0.4131 | 0.9648 | 0.0178 | 0.0338 | 0.0816 | 0.0444 | 3.50 |
| F a | 0.6374 | 0.9263 | 0.0422 | 0.0177 | 0.0308 | 0.0782 | 0.0422 | 3.33 |
| F a | 0.6900 | 0.6465 | 0.9519 | 0.0125 | 0.0243 | 0.0472 | 0.0280 | 2.21 |
| F a | 0.1418 | 0.1564 | 0.9444 | 0.0139 | 0.0233 | 0.0440 | 0.0271 | 2.14 |
| F a | 0.3416 | 0.7168 | 0.9271 | 0.0117 | 0.0220 | 0.0346 | 0.0228 | 1.80 |
| F a | 0.5148 | 0.2155 | 0.0057 | 0.0110 | 0.0368 | 0.0520 | 0.0333 | 2.63 |
| F a | 0.5717 | 0.7448 | 0.1433 | 0.0170 | 0.0249 | 0.1077 | 0.0498 | 3.94 |
| F a | 0.3412 | 0.3580 | 0.1622 | 0.0174 | 0.0306 | 0.0958 | 0.0479 | 3.78 |
| F a | 0.2953 | 0.4116 | 0.7132 | 0.0230 | 0.0432 | 0.1041 | 0.0568 | 4.48 |
| F a | 0.6440 | 0.6194 | 0.6962 | 0.0218 | 0.0318 | 0.0579 | 0.0372 | 2.93 |
| F a | 0.4456 | 0.1781 | 0.7340 | 0.0181 | 0.0467 | 0.1419 | 0.0689 | 5.44 |
| F a | 0.5835 | 0.5506 | 0.4602 | 0.0185 | 0.0359 | 0.0610 | 0.0385 | 3.04 |
| F a | 0.1135 | 0.1395 | 0.5601 | 0.0171 | 0.0223 | 0.0893 | 0.0429 | 3.39 |
| F a | 0.0440 | 0.8205 | 0.5460 | 0.0159 | 0.0420 | 0.0642 | 0.0407 | 3.21 |
| F a | 0.3492 | 0.7786 | 0.3306 | 0.0183 | 0.0318 | 0.0611 | 0.0371 | 2.93 |
| F a | 0.7400 | 0.2350 | 0.2825 | 0.0181 | 0.0436 | 0.0500 | 0.0372 | 2.94 |
| F a | 0.9265 | 0.2075 | 0.1221 | 0.0173 | 0.0194 | 0.0361 | 0.0243 | 1.92 |
| F a | 0.1194 | 0.6922 | 0.0997 | 0.0153 | 0.0293 | 0.0365 | 0.0270 | 2.14 |
| F a | 0.8340 | 0.3669 | 0.9478 | 0.0159 | 0.0292 | 0.0470 | 0.0307 | 2.43 |
| F a | 0.9788 | 0.8571 | 0.9240 | 0.0151 | 0.0212 | 0.0401 | 0.0255 | 2.01 |
| Na a | 0.7284 | 0.7417 | 0.3564 | 0.0209 | 0.0311 | 0.0383 | 0.0301 | 2.38 |
| Na a | 0.4387 | 0.2561 | 0.3438 | 0.0165 | 0.0333 | 0.0504 | 0.0334 | 2.64 |
| Sb a | 0.0000 | 0.6208 | 0.8833 | 0.0128 | 0.0144 | 0.0170 | 0.0147 | 1.16 |
| Sb a | 0.7703 | 0.1303 | 0.9064 | 0.0150 | 0.0171 | 0.0211 | 0.0177 | 1.40 |

| T (K) | Mean U of B | Mean U of F | Mean U of Na | Mean U of Sb |
| --- | --- | --- | --- | --- |
| 0 | 0.0038 | 0.0060 | 0.0057 | 0.0018 |
| 100 | 0.0086 | 0.0154 | 0.0120 | 0.0057 |
| 200 | 0.0150 | 0.0284 | 0.0216 | 0.0109 |
| 300 | 0.0217 | 0.0419 | 0.0318 | 0.0162 |
| 400 | 0.0284 | 0.0555 | 0.0420 | 0.0216 |
| 600 | 0.0420 | 0.0828 | 0.0627 | 0.0323 |
| 900 | 0.0625 | 0.1239 | 0.0938 | 0.0484 |

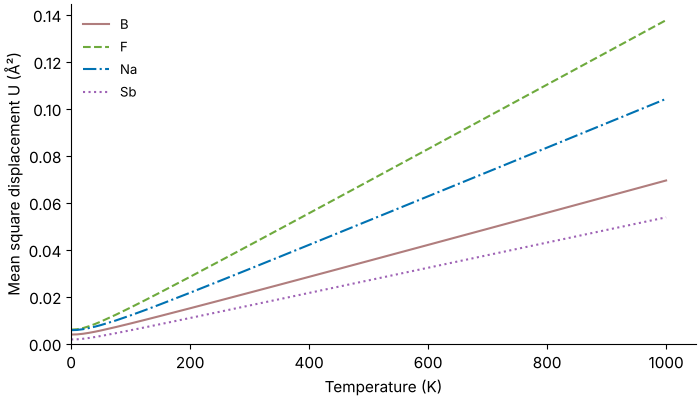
The harmonic mean square displacement along one direction in S2, averaged over directions and over each element's atoms. What remains at 0 K is zero-point motion.

#### The strongest X-ray line, worked through

For 0 0 1, d = 9.4936 Å, so 2θ = 9.31° and sin θ/λ = 0.0527 per Å. Each element's sum is over its atoms in the calculated cell of 44, and holds their phases and thermal factors.

| Element | f (electrons) | Sum, real part | Imaginary part |
| --- | --- | --- | --- |
| B | 4.70 | −1.154 | −0.222 |
| F | 8.80 | −0.047 | −0.857 |
| Na | 10.54 | −1.168 | 1.606 |
| Sb | 49.81 | 1.568 | −1.219 |

Adding f times each sum gives |F| = 79.6 electrons. The line's strength is |F|² times the number of equivalent reflections, 2, times the Lorentz and polarisation factor (1 + cos²2θ)/(sin²θ·cos θ) = 300.8. Neutrons have the same form without the factor 1 + cos²2θ.

#### Lines

From 2θ = 3.1° to 70°, 307 distinct reflections reach 1% of the strongest for X-rays or for neutrons. These are the 150 strongest. Reflections that overlap are listed apart.

| h k l | d (Å) | 2θ (°) | Equivalents | X-ray F (electrons) | X-ray strength (strongest = 100) | Neutron F (fm) | Neutron strength (strongest = 100) |
| --- | --- | --- | --- | --- | --- | --- | --- |
| 0 0 1 | 9.4936 | 9.31 | 2 | 79.6 | 100.0 | 7.2 | 5.2 |
| 1 0 −1 | 6.0798 | 14.56 | 2 | 47.3 | 14.2 | 10.8 | 4.8 |
| 1 0 0 | 6.0796 | 14.56 | 2 | 54.2 | 18.7 | 8.5 | 3.0 |
| 1 −1 0 | 5.1809 | 17.10 | 2 | 47.5 | 10.4 | 10.3 | 3.2 |
| 1 1 −1 | 5.0823 | 17.44 | 2 | 56.6 | 14.1 | 10.3 | 3.1 |
| 0 0 2 | 4.7468 | 18.68 | 2 | 70.9 | 19.3 | 27.8 | 19.4 |
| −1 1 1 | 4.5727 | 19.40 | 2 | 59.5 | 12.5 | 9.5 | 2.1 |
| 1 −1 1 | 4.5232 | 19.61 | 2 | 55.9 | 10.8 | 11.1 | 2.8 |
| 1 0 −2 | 4.5064 | 19.68 | 2 | 47.3 | 7.7 | 5.8 | 0.8 |
| 1 0 1 | 4.5062 | 19.69 | 2 | 61.7 | 13.1 | 6.8 | 1.0 |
| 1 1 0 | 4.5044 | 19.69 | 2 | 49.6 | 8.4 | 15.7 | 5.6 |
| 1 1 −2 | 4.4573 | 19.90 | 2 | 66.4 | 14.8 | 13.6 | 4.1 |
| 0 2 −1 | 4.2710 | 20.78 | 2 | 103.6 | 33.0 | 36.8 | 27.6 |
| 0 2 0 | 3.9264 | 22.63 | 2 | 123.1 | 39.0 | 76.1 | 100.0 |
| 0 2 −2 | 3.8644 | 23.00 | 2 | 91.3 | 20.8 | 46.2 | 35.8 |
| 1 −2 0 | 3.5380 | 25.15 | 2 | 65.3 | 8.8 | 18.1 | 4.6 |
| −1 1 2 | 3.5227 | 25.26 | 2 | 85.1 | 14.8 | 37.5 | 19.6 |
| 1 −2 1 | 3.5149 | 25.32 | 2 | 71.0 | 10.3 | 10.6 | 1.6 |
| 1 1 1 | 3.4911 | 25.49 | 2 | 63.9 | 8.2 | 31.9 | 13.9 |
| 1 −1 2 | 3.4776 | 25.59 | 2 | 30.8 | 1.9 | 41.2 | 23.1 |
| 1 2 −1 | 3.4751 | 25.61 | 2 | 68.9 | 9.4 | 20.3 | 5.6 |
| 1 2 −2 | 3.4533 | 25.78 | 2 | 53.1 | 5.5 | 3.3 | 0.1 |
| 1 1 −3 | 3.4474 | 25.82 | 2 | 52.5 | 5.4 | 44.8 | 27.0 |
| 1 0 −3 | 3.2682 | 27.26 | 2 | 73.7 | 9.4 | 36.3 | 15.9 |
| 1 0 2 | 3.2681 | 27.27 | 2 | 89.3 | 13.9 | 35.2 | 15.0 |
| 0 2 1 | 3.2091 | 27.78 | 2 | 93.5 | 14.6 | 35.0 | 14.3 |
| 0 0 3 | 3.1645 | 28.18 | 2 | 116.6 | 22.1 | 69.0 | 54.1 |
| −1 2 1 | 3.1461 | 28.34 | 2 | 62.8 | 6.3 | 23.5 | 6.2 |
| 0 2 −3 | 3.1419 | 28.38 | 2 | 111.8 | 20.0 | 45.7 | 23.4 |
| 1 2 0 | 3.1016 | 28.76 | 2 | 74.5 | 8.6 | 32.8 | 11.7 |
| 1 −2 2 | 3.0982 | 28.79 | 2 | 19.5 | 0.6 | 36.8 | 14.8 |
| 1 2 −3 | 3.0557 | 29.20 | 2 | 11.0 | 0.2 | 33.1 | 11.6 |
| 2 0 −2 | 3.0399 | 29.36 | 2 | 25.7 | 1.0 | 22.6 | 5.4 |
| −2 1 1 | 2.9897 | 29.86 | 2 | 61.8 | 5.5 | 28.2 | 8.1 |
| 2 −1 0 | 2.9827 | 29.93 | 2 | 127.3 | 23.1 | 65.0 | 42.7 |
| 2 1 −1 | 2.9514 | 30.26 | 2 | 64.9 | 5.9 | 27.7 | 7.6 |
| 2 1 −2 | 2.9448 | 30.33 | 2 | 116.5 | 18.8 | 59.5 | 35.0 |
| −2 1 2 | 2.7365 | 32.70 | 2 | 40.0 | 1.9 | 63.1 | 34.2 |
| 2 −1 1 | 2.7204 | 32.90 | 2 | 86.6 | 8.7 | 23.3 | 4.6 |
| −1 1 3 | 2.7163 | 32.95 | 2 | 58.0 | 3.9 | 16.0 | 2.2 |
| 2 1 0 | 2.7070 | 33.07 | 2 | 51.2 | 3.0 | 61.5 | 31.8 |
| 2 1 −3 | 2.6916 | 33.26 | 2 | 81.2 | 7.5 | 18.9 | 3.0 |
| 1 −1 3 | 2.6852 | 33.34 | 2 | 59.1 | 3.9 | 21.8 | 3.9 |
| 1 1 −4 | 2.6713 | 33.52 | 2 | 67.7 | 5.1 | 12.5 | 1.3 |
| −1 2 2 | 2.6320 | 34.04 | 2 | 58.5 | 3.7 | 20.0 | 3.2 |
| 1 −3 1 | 2.6222 | 34.17 | 2 | 49.1 | 2.6 | 22.8 | 4.1 |
| 1 2 1 | 2.6057 | 34.39 | 2 | 77.2 | 6.3 | 25.6 | 5.1 |
| 1 −2 3 | 2.5853 | 34.67 | 2 | 34.1 | 1.2 | 32.7 | 8.2 |
| 1 3 −2 | 2.5836 | 34.69 | 2 | 60.2 | 3.8 | 20.8 | 3.3 |
| 1 0 3 | 2.4984 | 35.92 | 2 | 84.4 | 6.8 | 26.8 | 5.2 |
| 1 3 −3 | 2.4808 | 36.18 | 2 | 27.7 | 0.7 | 25.7 | 4.7 |
| 2 2 −1 | 2.4625 | 36.46 | 2 | 31.4 | 0.9 | 34.2 | 8.2 |
| 2 2 −3 | 2.4470 | 36.70 | 2 | 32.5 | 1.0 | 24.0 | 4.0 |
| −2 1 3 | 2.3743 | 37.86 | 2 | 81.9 | 5.7 | 35.8 | 8.4 |
| 0 0 4 | 2.3734 | 37.88 | 2 | 64.2 | 3.5 | 11.1 | 0.8 |
| 2 −1 2 | 2.3568 | 38.15 | 2 | 44.1 | 1.6 | 26.0 | 4.4 |
| 2 1 1 | 2.3549 | 38.19 | 2 | 73.2 | 4.5 | 15.1 | 1.5 |
| 2 1 −4 | 2.3381 | 38.47 | 2 | 90.4 | 6.7 | 23.1 | 3.4 |
| −1 3 1 | 2.3146 | 38.88 | 2 | 69.6 | 3.9 | 35.7 | 7.9 |
| −2 2 2 | 2.2864 | 39.38 | 2 | 53.6 | 2.3 | 44.4 | 12.0 |
| 1 −3 3 | 2.2764 | 39.56 | 2 | 64.4 | 3.2 | 25.0 | 3.8 |
| 0 3 −4 | 2.2552 | 39.94 | 2 | 53.3 | 2.2 | 34.0 | 6.9 |
| 2 0 −4 | 2.2532 | 39.98 | 2 | 45.6 | 1.6 | 36.6 | 8.0 |
| 2 0 2 | 2.2531 | 39.98 | 2 | 37.4 | 1.1 | 30.6 | 5.6 |
| 2 2 0 | 2.2522 | 40.00 | 2 | 42.0 | 1.3 | 46.8 | 13.0 |
| 2 2 −4 | 2.2287 | 40.44 | 2 | 35.7 | 0.9 | 32.6 | 6.2 |
| −1 1 4 | 2.1684 | 41.62 | 2 | 54.4 | 2.1 | 41.5 | 9.5 |
| 1 2 2 | 2.1677 | 41.63 | 2 | 64.8 | 2.9 | 41.7 | 9.6 |
| 1 1 3 | 2.1609 | 41.77 | 2 | 35.1 | 0.8 | 29.4 | 4.7 |
| 1 −2 4 | 2.1455 | 42.08 | 2 | 103.9 | 7.3 | 50.8 | 14.0 |
| 2 −3 0 | 2.1414 | 42.17 | 2 | 80.0 | 4.3 | 25.8 | 3.6 |
| 1 1 −5 | 2.1401 | 42.19 | 2 | 83.7 | 4.7 | 45.9 | 11.4 |
| 3 0 −2 | 2.1258 | 42.49 | 2 | 83.5 | 4.6 | 39.8 | 8.4 |
| 0 2 3 | 2.0936 | 43.18 | 2 | 32.1 | 0.7 | 32.6 | 5.5 |
| 0 4 −1 | 2.0930 | 43.19 | 2 | 143.1 | 13.1 | 73.3 | 27.9 |
| 2 3 −3 | 2.0924 | 43.20 | 2 | 94.9 | 5.7 | 51.6 | 13.8 |
| −3 1 1 | 2.0850 | 43.36 | 2 | 77.3 | 3.8 | 50.4 | 13.0 |
| 0 4 −3 | 2.0740 | 43.60 | 2 | 94.2 | 5.5 | 31.8 | 5.1 |
| 0 1 4 | 2.0584 | 43.95 | 2 | 40.7 | 1.0 | 30.8 | 4.8 |
| 0 2 −5 | 2.0561 | 44.00 | 2 | 137.8 | 11.6 | 55.8 | 15.6 |
| −3 1 2 | 2.0387 | 44.40 | 2 | 93.6 | 5.3 | 54.2 | 14.5 |
| 3 −1 0 | 2.0342 | 44.50 | 2 | 118.4 | 8.4 | 56.0 | 15.4 |
| 3 0 0 | 2.0265 | 44.68 | 2 | 63.5 | 2.4 | 29.6 | 4.3 |
| 1 −4 2 | 2.0225 | 44.77 | 2 | 62.1 | 2.3 | 42.8 | 8.9 |
| 3 1 −1 | 2.0203 | 44.83 | 2 | 64.2 | 2.4 | 29.8 | 4.3 |
| 3 1 −3 | 2.0161 | 44.93 | 2 | 106.4 | 6.6 | 48.7 | 11.4 |
| 2 1 2 | 2.0147 | 44.96 | 2 | 99.7 | 5.8 | 60.9 | 17.9 |
| 2 −1 3 | 2.0116 | 45.03 | 2 | 105.9 | 6.5 | 43.5 | 9.1 |
| 2 3 −1 | 2.0103 | 45.06 | 2 | 78.3 | 3.6 | 9.6 | 0.4 |
| 1 0 −5 | 2.0042 | 45.21 | 2 | 78.0 | 3.5 | 50.1 | 12.0 |
| 1 −3 4 | 1.9999 | 45.31 | 2 | 68.6 | 2.7 | 38.5 | 7.1 |
| 2 1 −5 | 1.9999 | 45.31 | 2 | 104.4 | 6.2 | 36.0 | 6.2 |
| 1 4 −3 | 1.9988 | 45.33 | 2 | 72.3 | 3.0 | 54.5 | 14.2 |
| 2 −2 3 | 1.9919 | 45.50 | 2 | 32.2 | 0.6 | 33.2 | 5.2 |
| 2 3 −4 | 1.9914 | 45.51 | 2 | 85.1 | 4.1 | 17.9 | 1.5 |
| 1 3 −5 | 1.9827 | 45.72 | 2 | 24.6 | 0.3 | 32.3 | 4.9 |
| 0 4 0 | 1.9632 | 46.20 | 2 | 84.3 | 3.9 | 28.9 | 3.9 |
| 1 −4 0 | 1.9520 | 46.49 | 2 | 79.4 | 3.4 | 43.9 | 8.8 |
| 0 4 −4 | 1.9322 | 46.99 | 2 | 90.2 | 4.3 | 27.8 | 3.5 |
| 1 4 −1 | 1.9306 | 47.03 | 2 | 86.2 | 3.9 | 44.8 | 9.0 |
| 1 −4 3 | 1.9289 | 47.07 | 2 | 65.7 | 2.3 | 32.2 | 4.6 |
| −3 2 1 | 1.9202 | 47.30 | 2 | 67.5 | 2.4 | 34.9 | 5.4 |
| −3 1 3 | 1.9126 | 47.50 | 2 | 71.3 | 2.6 | 39.9 | 7.0 |
| 2 0 3 | 1.9081 | 47.62 | 2 | 44.0 | 1.0 | 28.4 | 3.5 |
| 0 0 5 | 1.8987 | 47.87 | 2 | 95.0 | 4.6 | 39.1 | 6.6 |
| 3 1 0 | 1.8974 | 47.90 | 2 | 86.7 | 3.8 | 39.5 | 6.8 |
| 3 2 −3 | 1.8864 | 48.20 | 2 | 89.2 | 4.0 | 38.8 | 6.4 |
| −2 3 2 | 1.8848 | 48.24 | 2 | 82.7 | 3.4 | 46.8 | 9.4 |
| 2 −3 3 | 1.8589 | 48.96 | 2 | 21.4 | 0.2 | 33.6 | 4.7 |
| 2 3 0 | 1.8561 | 49.04 | 2 | 68.1 | 2.2 | 36.3 | 5.5 |
| −3 2 2 | 1.8495 | 49.23 | 2 | 77.4 | 2.8 | 35.7 | 5.3 |
| 3 2 −4 | 1.8129 | 50.29 | 2 | 62.2 | 1.7 | 34.7 | 4.8 |
| 1 −2 5 | 1.8047 | 50.53 | 2 | 79.8 | 2.8 | 38.2 | 5.8 |
| 1 2 −6 | 1.7962 | 50.79 | 2 | 45.5 | 0.9 | 35.0 | 4.8 |
| −1 1 5 | 1.7903 | 50.97 | 2 | 80.6 | 2.8 | 42.6 | 7.1 |
| 0 4 1 | 1.7879 | 51.04 | 2 | 87.3 | 3.3 | 31.2 | 3.8 |
| −1 3 3 | 1.7771 | 51.38 | 2 | 66.2 | 1.9 | 39.9 | 6.1 |
| 1 1 −6 | 1.7713 | 51.55 | 2 | 84.7 | 3.1 | 46.1 | 8.2 |
| 0 4 −5 | 1.7530 | 52.14 | 2 | 77.9 | 2.5 | 45.1 | 7.6 |
| 0 2 4 | 1.7489 | 52.27 | 2 | 107.5 | 4.8 | 60.4 | 13.7 |
| 3 −1 2 | 1.7369 | 52.65 | 2 | 79.1 | 2.5 | 38.8 | 5.6 |
| −2 1 5 | 1.7364 | 52.67 | 2 | 70.4 | 2.0 | 42.4 | 6.6 |
| 1 3 −6 | 1.7313 | 52.84 | 2 | 50.4 | 1.0 | 33.9 | 4.2 |
| 3 −3 0 | 1.7270 | 52.98 | 2 | 67.2 | 1.8 | 35.1 | 4.5 |
| 3 1 −5 | 1.7256 | 53.03 | 2 | 58.9 | 1.4 | 32.7 | 3.9 |
| 3 −2 2 | 1.7126 | 53.46 | 2 | 30.9 | 0.4 | 32.1 | 3.7 |
| 3 3 −3 | 1.6941 | 54.09 | 2 | 82.7 | 2.6 | 45.3 | 7.3 |
| 3 2 −5 | 1.6911 | 54.19 | 2 | 71.1 | 1.9 | 42.2 | 6.3 |
| 3 0 −5 | 1.6797 | 54.59 | 2 | 71.4 | 1.9 | 39.8 | 5.5 |
| 2 −4 3 | 1.6686 | 54.99 | 2 | 24.8 | 0.2 | 39.3 | 5.3 |
| 2 4 −1 | 1.6611 | 55.26 | 2 | 25.2 | 0.2 | 34.2 | 4.0 |
| 1 −5 1 | 1.6402 | 56.02 | 2 | 58.5 | 1.2 | 39.9 | 5.3 |
| 4 0 −2 | 1.6044 | 57.39 | 2 | 92.8 | 2.9 | 56.4 | 10.2 |
| 0 4 −6 | 1.5710 | 58.73 | 2 | 78.0 | 1.9 | 42.7 | 5.7 |
| −3 1 5 | 1.5705 | 58.74 | 2 | 45.1 | 0.6 | 35.2 | 3.9 |
| 3 1 −6 | 1.5541 | 59.42 | 2 | 42.3 | 0.6 | 41.3 | 5.2 |
| 4 0 0 | 1.5199 | 60.90 | 2 | 49.7 | 0.7 | 42.8 | 5.4 |
| −2 3 4 | 1.5185 | 60.96 | 2 | 96.7 | 2.7 | 62.8 | 11.6 |
| 2 3 2 | 1.5034 | 61.65 | 2 | 94.3 | 2.5 | 61.9 | 11.1 |
| 2 −1 5 | 1.4942 | 62.07 | 2 | 62.0 | 1.1 | 40.2 | 4.6 |
| 2 5 −3 | 1.4932 | 62.11 | 2 | 85.0 | 2.0 | 42.4 | 5.2 |
| 4 1 0 | 1.4538 | 63.99 | 2 | 17.8 | 0.1 | 40.4 | 4.5 |
| 2 4 1 | 1.4266 | 65.36 | 2 | 37.6 | 0.4 | 38.6 | 4.0 |
| 4 2 −5 | 1.4205 | 65.68 | 2 | 27.3 | 0.2 | 39.3 | 4.1 |
| 2 −5 4 | 1.4025 | 66.63 | 2 | 53.6 | 0.7 | 39.6 | 4.1 |
| 3 −3 4 | 1.3879 | 67.42 | 2 | 60.0 | 0.8 | 46.1 | 5.4 |
| 4 1 1 | 1.3618 | 68.89 | 2 | 44.1 | 0.4 | 40.6 | 4.1 |
| 4 3 −5 | 1.3510 | 69.52 | 2 | 27.9 | 0.2 | 38.0 | 3.5 |
| 3 −5 1 | 1.3481 | 69.69 | 2 | 61.6 | 0.8 | 55.9 | 7.6 |
| 3 0 −7 | 1.3434 | 69.98 | 2 | 66.5 | 1.0 | 50.4 | 6.1 |

### Limits

As a test, six supercells were drawn from the harmonic phonons' own distribution of displacements, with zero-point motion. This is the rms force that the harmonic constants miss in them, as a share of the whole, at the first of 100, 300 and 600 K where it passes 40%. The test's supercell is smaller than the phonons', and has harmonic constants of its own. A large share need not shift an element's mean frequency much.

| T (K) | All atoms of S2 | B | F | Na | Sb |
| --- | --- | --- | --- | --- | --- |
| 100 | 28% | 25% | 30% | 41% | 25% |
| 300 | 56% | 37% | 65% | 68% | 38% |

Texture, absorption, anomalous scattering and diffuse scattering are left out. No thermal expansion could be calculated for S2, so its cell is the static one, and a warm sample's lines would shift. Each ordering is periodic, so lines that come only from its order would be weaker, broader or absent in a disordered sample. Neutrons are strongly absorbed by natural B, and that absorption is left out. With the force constants interpolated between the supercell's own wave vectors, S2 has imaginary modes down to 0.14i THz, which are left out of any sum that meets them. At q = (1/2, 0, 1/2) in the conventional cell's reciprocal axes, interpolation gives 0.14i THz, and a supercell that holds that wave vector gives 0.21 THz. So that mode is an artefact of the interpolation. In S2 56% of the rms force at 300 K isn't harmonic, so its values at that temperature and above are rough. For Na in S2 41% of the rms force isn't harmonic at 100 K, so that element's motion is rough from there. No separate long-range electric term is added to the phonons, so the splitting of longitudinal from transverse optical modes is missing at Γ and rough near it.

## Local structure and the atoms' vibrations of polymorph S2

The phonons here are calculated in the learned interatomic potential that was used for the structure search.

Total scattering and X-ray absorption fine structure see distances between atoms, blurred by vibration. Neighbours tend to move together, so the blur is less than their separate motions would give. For two atoms joined by the unit vector d, the mean square relative displacement is σ² = d·U₁·d + d·U₂·d − 2⟨(d·u₁)(d·u₂)⟩, where U is an atom's own mean square displacement and the last term is summed over all the phonons with their phases.

Polymorph S2's values are those of ordering S2 (P1, 44 atoms) alone. It stands for 100% of the weight at 300 K, which is its own and that of any other orderings that weren't calculated and are assigned to it. It is periodic, so disorder among the sites isn't included.

### Polymorph S2

The phonons are the learned potential's, from a supercell of 3344 atoms and a mesh of 10×8×6 wave vectors. Distances are those of its static structure, with no thermal expansion.

#### Near contacts

Each row is a set of contacts that symmetry makes equal, in the first shell of its two elements. Two elements are listed if their shortest distance is within 1.25 times the larger of their nearest-neighbour distances. A shell ends at the widest gap in their distances that begins within 1.35 times the shortest. σ² is in Å². The last column is the share of the two atoms' separate motion at 300 K that their moving together removes.

| Pair | Length (Å) | In the primitive cell | σ² at 20 K | σ² at 100 K | σ² at 200 K | σ² at 300 K | σ² at 450 K | σ² at 600 K | Correlation |
| --- | --- | --- | --- | --- | --- | --- | --- | --- | --- |
| B–F | 1.344 | 1 | 0.0021 | 0.0021 | 0.0021 | 0.0021 | 0.0022 | 0.0024 | 96% |
| B–F | 1.347 | 1 | 0.0021 | 0.0021 | 0.0021 | 0.0021 | 0.0023 | 0.0025 | 95% |
| B–F | 1.349 | 1 | 0.0021 | 0.0021 | 0.0021 | 0.0021 | 0.0023 | 0.0025 | 97% |
| B–F | 1.353 | 1 | 0.0021 | 0.0021 | 0.0021 | 0.0022 | 0.0023 | 0.0025 | 96% |
| B–F | 1.354 | 1 | 0.0021 | 0.0021 | 0.0022 | 0.0022 | 0.0023 | 0.0026 | 94% |
| B–F | 1.355 | 1 | 0.0021 | 0.0021 | 0.0021 | 0.0022 | 0.0023 | 0.0025 | 95% |
| B–F | 1.355 | 1 | 0.0021 | 0.0021 | 0.0021 | 0.0022 | 0.0023 | 0.0025 | 94% |
| B–F | 1.355 | 1 | 0.0021 | 0.0021 | 0.0021 | 0.0022 | 0.0023 | 0.0025 | 95% |
| B–F | 1.356 | 1 | 0.0021 | 0.0022 | 0.0022 | 0.0022 | 0.0024 | 0.0026 | 96% |
| B–F | 1.357 | 1 | 0.0021 | 0.0021 | 0.0022 | 0.0022 | 0.0023 | 0.0025 | 94% |
| B–F | 1.357 | 1 | 0.0022 | 0.0022 | 0.0022 | 0.0022 | 0.0024 | 0.0026 | 94% |
| B–F | 1.357 | 1 | 0.0021 | 0.0021 | 0.0022 | 0.0022 | 0.0023 | 0.0026 | 96% |
| B–F | 1.357 | 1 | 0.0022 | 0.0022 | 0.0022 | 0.0022 | 0.0024 | 0.0026 | 96% |
| B–F | 1.357 | 1 | 0.0021 | 0.0021 | 0.0021 | 0.0022 | 0.0023 | 0.0025 | 94% |
| B–F | 1.359 | 1 | 0.0021 | 0.0022 | 0.0022 | 0.0022 | 0.0023 | 0.0026 | 96% |
| B–F | 1.365 | 1 | 0.0022 | 0.0022 | 0.0022 | 0.0023 | 0.0024 | 0.0027 | 97% |
| B–F | 1.365 | 1 | 0.0022 | 0.0022 | 0.0022 | 0.0023 | 0.0024 | 0.0027 | 96% |
| B–F | 1.366 | 1 | 0.0022 | 0.0022 | 0.0022 | 0.0023 | 0.0024 | 0.0027 | 95% |
| B–F | 1.375 | 1 | 0.0023 | 0.0023 | 0.0024 | 0.0025 | 0.0027 | 0.0030 | 95% |
| B–F | 1.380 | 1 | 0.0024 | 0.0024 | 0.0025 | 0.0026 | 0.0029 | 0.0032 | 97% |
| B–F | 1.385 | 1 | 0.0024 | 0.0024 | 0.0025 | 0.0026 | 0.0029 | 0.0033 | 93% |
| B–F | 1.391 | 1 | 0.0025 | 0.0025 | 0.0026 | 0.0027 | 0.0031 | 0.0035 | 93% |
| B–F | 1.416 | 1 | 0.0027 | 0.0028 | 0.0029 | 0.0031 | 0.0036 | 0.0042 | 91% |
| B–F | 1.427 | 1 | 0.0028 | 0.0029 | 0.0031 | 0.0034 | 0.0039 | 0.0046 | 92% |
| B–F | 1.451 | 1 | 0.0031 | 0.0032 | 0.0035 | 0.0038 | 0.0045 | 0.0054 | 85% |
| B–F | 1.464 | 1 | 0.0033 | 0.0033 | 0.0036 | 0.0039 | 0.0047 | 0.0056 | 85% |
| B–F | 1.520 | 1 | 0.0038 | 0.0040 | 0.0044 | 0.0050 | 0.0062 | 0.0075 | 87% |
| B–F | 1.525 | 1 | 0.0039 | 0.0040 | 0.0043 | 0.0049 | 0.0061 | 0.0075 | 85% |
| B–F | 1.536 | 1 | 0.0041 | 0.0042 | 0.0046 | 0.0052 | 0.0065 | 0.0080 | 87% |
| B–F | 1.544 | 1 | 0.0042 | 0.0044 | 0.0049 | 0.0058 | 0.0073 | 0.0091 | 83% |
| B–F | 1.548 | 1 | 0.0044 | 0.0046 | 0.0051 | 0.0059 | 0.0075 | 0.0094 | 85% |
| B–F | 1.564 | 1 | 0.0049 | 0.0051 | 0.0059 | 0.0070 | 0.0091 | 0.0114 | 82% |
| Na–F | 2.239 | 1 | 0.0057 | 0.0066 | 0.0093 | 0.0126 | 0.0180 | 0.0235 | 70% |
| Na–F | 2.247 | 1 | 0.0059 | 0.0074 | 0.0110 | 0.0152 | 0.0219 | 0.0287 | 72% |
| Na–F | 2.271 | 1 | 0.0062 | 0.0077 | 0.0115 | 0.0159 | 0.0229 | 0.0301 | 64% |
| Na–F | 2.305 | 1 | 0.0071 | 0.0091 | 0.0141 | 0.0198 | 0.0287 | 0.0378 | 71% |
| Na–F | 2.314 | 1 | 0.0070 | 0.0094 | 0.0148 | 0.0209 | 0.0303 | 0.0400 | 61% |
| Na–F | 2.324 | 1 | 0.0072 | 0.0094 | 0.0147 | 0.0206 | 0.0299 | 0.0394 | 65% |
| Na–F | 2.339 | 1 | 0.0078 | 0.0102 | 0.0160 | 0.0226 | 0.0330 | 0.0435 | 67% |
| Na–F | 2.349 | 1 | 0.0081 | 0.0125 | 0.0208 | 0.0299 | 0.0438 | 0.0579 | 66% |
| Na–F | 2.388 | 1 | 0.0091 | 0.0134 | 0.0224 | 0.0321 | 0.0471 | 0.0624 | 62% |
| Na–F | 2.394 | 1 | 0.0085 | 0.0117 | 0.0191 | 0.0273 | 0.0399 | 0.0527 | 50% |
| Na–F | 2.405 | 1 | 0.0084 | 0.0123 | 0.0203 | 0.0291 | 0.0427 | 0.0564 | 48% |
| Na–F | 2.407 | 1 | 0.0096 | 0.0152 | 0.0262 | 0.0379 | 0.0559 | 0.0740 | 48% |
| Sb–F | 1.881 | 1 | 0.0016 | 0.0016 | 0.0017 | 0.0018 | 0.0022 | 0.0027 | 94% |
| Sb–F | 1.886 | 1 | 0.0017 | 0.0017 | 0.0017 | 0.0019 | 0.0023 | 0.0027 | 94% |

Where a shell is narrow, a measurement sees its thermal σ² and the static variance of its lengths added together. By kind, and split at any gap of over 0.2 Å, these are:

| Pair | Contacts in the primitive cell | Mean length (Å) | Static variance (Å²) | Thermal σ² at 20 K (Å²) | At 300 K | Range of lengths (Å) | Range of σ² at 300 K |
| --- | --- | --- | --- | --- | --- | --- | --- |
| B–F | 32 | 1.404 | 0.0051 | 0.0027 | 0.0031 | 1.344 to 1.564 | 0.0021 to 0.0070 |
| Na–F | 12 | 2.332 | 0.0032 | 0.0075 | 0.0237 | 2.239 to 2.407 | 0.0126 to 0.0379 |
| Sb–F | 2 | 1.883 | 0.0000 | 0.0016 | 0.0019 | 1.881 to 1.886 | 0.0018 to 0.0019 |

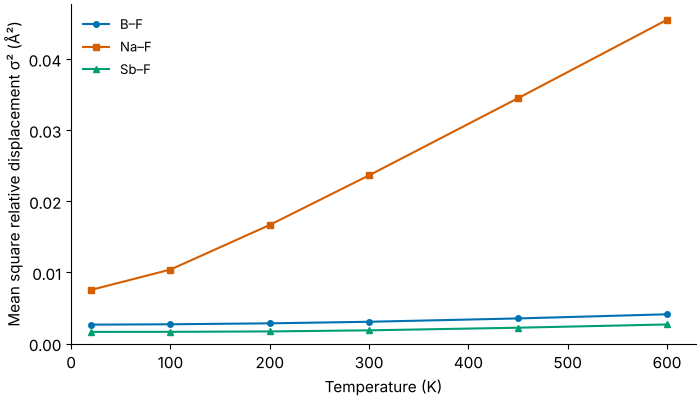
The mean σ² of each kind of near contact in S2. A stiff bond has a small value that rises slowly.

#### Pair distribution

Every pair within 13.5 Å adds a Gaussian of variance σ² at its distance. With ρᵢⱼ(r) the pairs of two elements per Å and per atom, each counted from both of its atoms, ρ the atoms per Å³ and w an element's weight, G(r) = Σ wᵢ·wⱼ·ρᵢⱼ(r)/(⟨w⟩²·r) − 4πr·ρ. Here ρ = 1/12.242. For X-rays w is taken as the atomic number, and for neutrons it is the natural element's scattering length in pymatgen's table. At 300 K, in 1/Å²:

| r (Å) | X-rays | neutrons |
| --- | --- | --- |
| 1.20 | −1.22 | −1.21 |
| 1.30 | −0.05 | 1.66 |
| 1.40 | 0.70 | 3.55 |
| 1.50 | −0.93 | −0.12 |
| 1.60 | −1.36 | −0.98 |
| 1.70 | −1.70 | −1.65 |
| 1.80 | −1.53 | −1.76 |
| 1.90 | −0.05 | −1.49 |
| 2.00 | −0.99 | −1.76 |
| 2.10 | −0.10 | −1.45 |
| 2.20 | 1.58 | 1.11 |
| 2.30 | 3.71 | 4.30 |
| 2.40 | 0.33 | −0.08 |
| 2.50 | −0.59 | −1.10 |
| 2.60 | −0.35 | −0.57 |
| 2.70 | −0.12 | −0.09 |
| 2.80 | −0.11 | −0.01 |
| 2.90 | −0.31 | −0.23 |
| 3.00 | −0.62 | −0.44 |
| 3.10 | −0.92 | −0.57 |
| 3.20 | −1.14 | −0.64 |
| 3.30 | −1.21 | −0.60 |
| 3.40 | −0.95 | −0.38 |
| 3.50 | −0.55 | −0.10 |
| 3.60 | −0.46 | −0.01 |
| 3.70 | −0.41 | 0.01 |
| 3.80 | −0.26 | 0.05 |
| 3.90 | −0.21 | 0.02 |
| 4.00 | −0.18 | 0.07 |
| 4.10 | 0.07 | 0.31 |
| 4.20 | 0.72 | 0.73 |
| 4.30 | 1.51 | 1.13 |
| 4.40 | 1.88 | 1.23 |
| 4.50 | 2.13 | 1.07 |
| 4.60 | 2.28 | 0.80 |
| 4.70 | 1.69 | 0.49 |
| 4.80 | 0.62 | 0.21 |
| 4.90 | −0.21 | −0.06 |
| 5.00 | −0.64 | −0.28 |
| 5.10 | −0.81 | −0.40 |
| 5.20 | −0.80 | −0.38 |
| 5.30 | −0.68 | −0.28 |
| 5.40 | −0.53 | −0.19 |
| 5.50 | −0.46 | −0.17 |
| 5.60 | −0.54 | −0.24 |
| 5.70 | −0.77 | −0.38 |
| 5.80 | −1.04 | −0.54 |
| 5.90 | −1.20 | −0.63 |
| 6.00 | −1.18 | −0.61 |
| 6.10 | −0.93 | −0.45 |
| 6.20 | −0.28 | −0.17 |
| 6.30 | 0.84 | 0.21 |
| 6.40 | 1.91 | 0.55 |
| 6.50 | 2.13 | 0.65 |
| 6.60 | 1.54 | 0.56 |
| 6.70 | 0.89 | 0.44 |
| 6.80 | 0.50 | 0.34 |
| 6.90 | 0.24 | 0.24 |
| 7.00 | −0.03 | 0.10 |
| 7.10 | −0.25 | −0.02 |
| 7.20 | −0.38 | −0.07 |
| 7.30 | −0.46 | −0.06 |
| 7.40 | −0.57 | −0.06 |
| 7.50 | −0.71 | −0.09 |
| 7.60 | −0.84 | −0.16 |
| 7.70 | −0.92 | −0.24 |
| 7.80 | −0.93 | −0.30 |
| 7.90 | −0.85 | −0.32 |
| 8.00 | −0.68 | −0.31 |

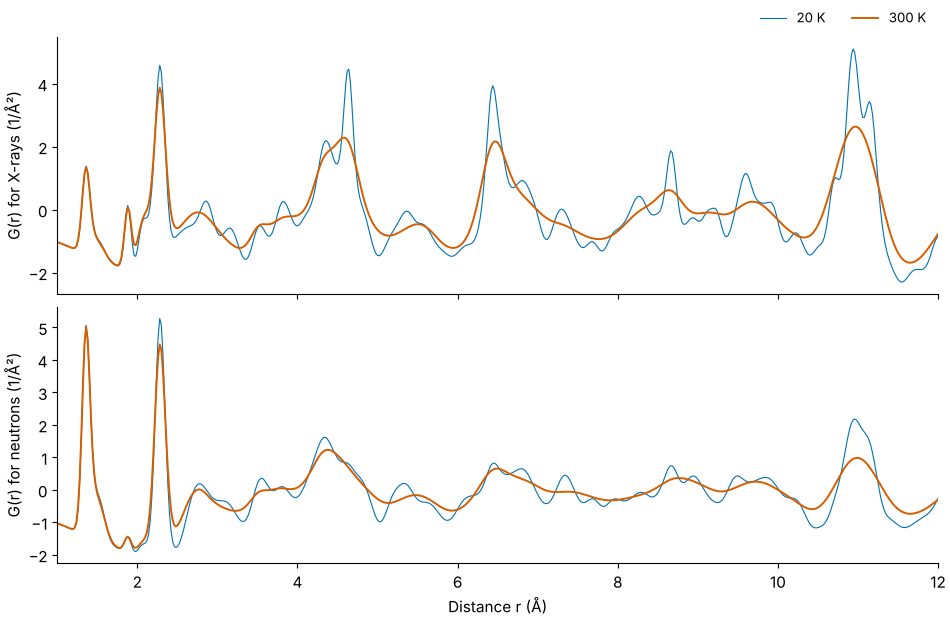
The reduced pair distribution function of S2 at 20 and 300 K, weighted for X-rays and for neutrons. The peaks' widths come from harmonic vibration alone, with no instrument's blur.

#### Kinetic energies and isotopes

An atom's kinetic energy K is half of its share of every mode's energy, and its mean force constant is its mass times its mean square angular frequency. K exceeds the classical 3kT/2 by an amount that, when hot, goes as the force constant over the mass, so among one element's sites the stiffest draws the heavy isotopes most. Modes too soft to count elsewhere are given their classical energy here. For a nominal isotope one unit heavier than the element's mean mass m, whether or not it has one, ln β = (K/kT − 3/2)/(m + 1), to first order in the mass. For the first site below at 300 K that is (90.177/25.852 − 1.5)/(10.81 + 1) = 168.35×10⁻³. Between two phases at equilibrium the difference of their 1000 ln β is the vibrational part of the fractionation, per thousand. In the heaviest elements the nucleus's size matters more.

| Element | Atoms | Nearest neighbour (Å) | K at 20 K (meV) | K at 300 K | K at 600 K | Force constant (N/m) | 1000 ln β at 300 K | At 600 K |
| --- | --- | --- | --- | --- | --- | --- | --- | --- |
| B | 1 | 1.355 | 85.076 | 90.177 | 109.669 | 612 | 168.35 | 52.59 |
| B | 1 | 1.357 | 85.025 | 90.099 | 109.570 | 609 | 168.09 | 52.43 |
| B | 1 | 1.347 | 84.242 | 90.068 | 109.991 | 624 | 167.99 | 53.12 |
| B | 1 | 1.349 | 84.083 | 90.028 | 110.007 | 625 | 167.86 | 53.14 |
| B | 1 | 1.357 | 83.978 | 89.916 | 109.915 | 623 | 167.49 | 52.99 |
| B | 1 | 1.354 | 83.209 | 89.406 | 109.648 | 618 | 165.82 | 52.56 |
| B | 1 | 1.344 | 84.684 | 90.330 | 110.104 | 625 | 168.85 | 53.30 |
| B | 1 | 1.353 | 84.632 | 90.402 | 110.156 | 626 | 169.09 | 53.39 |
| F | 1 | 1.365 | 32.630 | 52.103 | 85.261 | 248 | 25.77 | 7.45 |
| F | 1 | 1.365 | 32.353 | 52.014 | 85.217 | 247 | 25.60 | 7.41 |
| F | 1 | 1.380 | 32.006 | 51.416 | 84.759 | 230 | 24.44 | 6.97 |
| F | 1 | 1.385 | 33.840 | 51.755 | 84.906 | 234 | 25.10 | 7.11 |
| F | 1 | 1.355 | 34.312 | 52.759 | 85.691 | 263 | 27.04 | 7.87 |
| F | 1 | 1.525 | 36.481 | 52.466 | 85.029 | 233 | 26.48 | 7.23 |
| F | 1 | 1.357 | 33.885 | 52.855 | 85.758 | 266 | 27.23 | 7.93 |
| F | 1 | 1.353 | 33.405 | 52.689 | 85.678 | 263 | 26.91 | 7.86 |
| F | 1 | 1.349 | 33.964 | 52.964 | 85.854 | 270 | 27.44 | 8.03 |
| F | 1 | 1.347 | 34.113 | 52.889 | 85.815 | 268 | 27.29 | 7.99 |
| F | 1 | 1.354 | 33.349 | 52.637 | 85.647 | 262 | 26.81 | 7.82 |
| F | 1 | 1.357 | 33.942 | 52.711 | 85.665 | 262 | 26.95 | 7.84 |
| F | 1 | 1.357 | 33.592 | 52.517 | 85.534 | 258 | 26.58 | 7.72 |
| F | 1 | 1.356 | 33.418 | 52.493 | 85.530 | 258 | 26.53 | 7.71 |
| F | 1 | 1.416 | 33.274 | 50.910 | 84.284 | 212 | 23.47 | 6.51 |
| F | 1 | 1.427 | 33.604 | 50.868 | 84.217 | 209 | 23.38 | 6.44 |
| F | 1 | 1.464 | 32.101 | 49.784 | 83.544 | 186 | 21.29 | 5.79 |
| F | 1 | 1.451 | 31.181 | 49.588 | 83.467 | 184 | 20.91 | 5.72 |
| F | 1 | 1.355 | 34.264 | 53.008 | 85.850 | 269 | 27.52 | 8.02 |
| F | 1 | 1.357 | 34.007 | 52.717 | 85.666 | 262 | 26.96 | 7.84 |
| F | 1 | 1.344 | 34.146 | 53.114 | 85.974 | 274 | 27.73 | 8.14 |
| F | 1 | 1.375 | 33.272 | 51.930 | 85.069 | 240 | 25.44 | 7.27 |
| F | 1 | 1.391 | 32.242 | 51.125 | 84.530 | 222 | 23.88 | 6.74 |
| F | 1 | 1.366 | 33.669 | 52.364 | 85.410 | 253 | 26.28 | 7.60 |
| F | 1 | 1.520 | 36.469 | 52.428 | 85.008 | 232 | 26.40 | 7.21 |
| F | 1 | 1.355 | 33.876 | 52.783 | 85.721 | 265 | 27.09 | 7.90 |
| F | 1 | 1.357 | 33.709 | 52.484 | 85.517 | 257 | 26.51 | 7.70 |
| F | 1 | 1.359 | 34.067 | 52.775 | 85.685 | 263 | 27.07 | 7.86 |
| F | 1 | 1.548 | 31.442 | 48.793 | 82.917 | 166 | 19.37 | 5.18 |
| F | 1 | 1.564 | 29.704 | 47.961 | 82.467 | 152 | 17.76 | 4.75 |
| F | 1 | 1.881 | 29.165 | 48.376 | 82.778 | 163 | 18.56 | 5.05 |
| F | 1 | 1.886 | 28.901 | 48.129 | 82.629 | 158 | 18.09 | 4.91 |
| Na | 1 | 2.271 | 14.318 | 40.773 | 78.574 | 37 | 3.22 | 0.82 |
| Na | 1 | 2.239 | 16.084 | 41.299 | 78.844 | 47 | 4.07 | 1.04 |
| Sb | 1 | 1.886 | 13.427 | 41.513 | 79.023 | 291 | 0.86 | 0.23 |
| Sb | 1 | 1.881 | 13.209 | 41.483 | 79.010 | 289 | 0.85 | 0.23 |

### Limits

As a test, six supercells were drawn from the harmonic phonons' own distribution of displacements, with zero-point motion. This is the rms force that the harmonic constants miss in them, as a share of the whole, at the first of 100, 300 and 600 K where it passes 40%. The test's supercell is smaller than the phonons', and has harmonic constants of its own. A large share need not shift an element's mean frequency much.

| T (K) | All atoms of S2 | B | F | Na | Sb |
| --- | --- | --- | --- | --- | --- |
| 100 | 28% | 25% | 30% | 41% | 25% |
| 300 | 56% | 37% | 65% | 68% | 38% |

The motion is harmonic, so the peaks are symmetric. These values have no error bar of their own. With the force constants interpolated between the supercell's own wave vectors, S2 has imaginary modes down to 0.14i THz, which are left out of any sum that meets them. At q = (1/2, 0, 1/2) in the conventional cell's reciprocal axes, interpolation gives 0.14i THz, and a supercell that holds that wave vector gives 0.21 THz. So that mode is an artefact of the interpolation. In S2 56% of the rms force at 300 K isn't harmonic, so its values at that temperature and above are rough. For Na in S2 41% of the rms force isn't harmonic at 100 K, so that element's motion is rough from there. No separate long-range electric term is added to the phonons, so the splitting of longitudinal from transverse optical modes is missing at Γ and rough near it. Neutrons are strongly absorbed by natural B, and that absorption is left out.

## Optical properties of NaB4SbF16 in polymorph S2

Values are for ordering S2 (P1) alone. It stands for 100% of this polymorph's weight at 300 K, which includes any orderings that have no DFT of their own.

#### Set-up

The cell has 44 atoms, and these vectors in Å, which fix the axes x, y and z and all fractional coordinates: a₁ = (6.4189, -0.0031, -0.0084); a₂ = (-0.1668, 8.5440, -0.0194); a₃ = (-3.1181, -4.0467, 9.5070). The ground state is that of r²SCAN+rVV10 in VASP, at 600 eV on a 4×3×3 mesh, with 292 valence electrons.

```
       N       E                     dE             d eps       ncg     rms          rms(c)
DAV:   1    -0.336281423022E+03   -0.33628E+03   -0.89546E+00 13515   0.226E+01    0.267E+00
DAV:   2    -0.336157736052E+03    0.12369E+00   -0.75076E-01 13317   0.836E+00    0.120E+00
DAV:   3    -0.336153627733E+03    0.41083E-02   -0.19818E-01 13641   0.289E+00    0.658E-01
DAV:   4    -0.336153378338E+03    0.24940E-03   -0.24127E-02 14118   0.143E+00    0.332E-01
DAV:   5    -0.336152112005E+03    0.12663E-02   -0.47120E-03 13218   0.631E-01    0.765E-02
DAV:   6    -0.336151873212E+03    0.23879E-03   -0.15412E-03 14118   0.297E-01    0.385E-02
DAV:   7    -0.336151732092E+03    0.14112E-03   -0.20834E-04 11544   0.153E-01    0.229E-02
DAV:   8    -0.336151657485E+03    0.74607E-04   -0.92399E-05  8493   0.118E-01    0.211E-02
DAV:   9    -0.336151678153E+03   -0.20668E-04   -0.20239E-04 10797   0.973E-02    0.106E-02
DAV:  10    -0.336151688110E+03   -0.99565E-05   -0.22228E-05  5622   0.588E-02
   1 F= -.33615169E+03 E0= -.33615169E+03  d E =-.157014E-32
```

Its density was then held while many empty bands were found on other meshes. ε₂ is the sum of the squared dipoles of all the vertical transitions at each energy, integrated by tetrahedra, and ε₁ follows from it by the Kramers–Kronig relation. This treats electrons and holes as independent, so it has no excitons, no local fields and no transitions that need a phonon. These are the optical run's main settings.

```
ENCUT = 600
NBANDS = 301
ISMEAR = -5
SIGMA = 0.03
METAGGA = R2SCAN
LUSE_VDW = True
BPARAM = 11.95
CPARAM = 0.0093
ICHARG = 11
LOPTICS = True
OMEGAMAX = 120
NEDOS = 12001
CSHIFT = 1e-06
```

#### Convergence

On the 3×2×2 mesh VASP's real part begins with the static tensor:

```
  frequency dependent      REAL DIELECTRIC FUNCTION (independent particle, no local field effects) density-density
     E(ev)        X           Y           Z          XY          YZ          ZX
    0.000000    2.000165    1.983492    1.982325   -0.002072   -0.026498   -0.000574
```

On the 4×3×3 mesh VASP's real part begins with the static tensor:

```
  frequency dependent      REAL DIELECTRIC FUNCTION (independent particle, no local field effects) density-density
     E(ev)        X           Y           Z          XY          YZ          ZX
    0.000000    2.015627    1.997659    1.996382   -0.001472   -0.025719   -0.001329
```

| Mesh | Distinct points | Bands | Complete to (eV) | Least direct gap (eV) | ε₁(0) along x | Along y | Along z | Mean |
| --- | --- | --- | --- | --- | --- | --- | --- | --- |
| 3×2×2 | 8 | 315 | 30.36 | 6.492 | 2.000 | 1.984 | 1.982 | 1.989 |
| 4×3×3 | 19 | 330 | 31.67 | 6.425 | 2.016 | 1.998 | 1.996 | 2.003 |

A run is complete up to its top band's lowest level, measured from the valence top. VASP rounds the number of bands up to suit its processors, so two meshes can have unlike numbers. The finer mesh is the one used from here on. As a check, the static limit was also summed directly from the dipoles at the mesh's points, as ε = 1 + (8π e²/V) Σ w r²/ΔE, where r² is the squared dipole as a mean over x, y and z, with e² = 14.400 eV Å, V = 520.66 Å³ and w each point's weight with its spins. That gives 2.003, against 2.003 from VASP. Up to 28 eV, where both runs are complete, this sum is 1.926 on the coarser mesh and 1.926 on the finer. The table shows how this sum and the oscillator strengths build up with the transitions' energy.

| Up to (eV) | ε₁(0) so far | Electrons' worth of strength |
| --- | --- | --- |
| 7 | 1.085 | 1.47 |
| 8 | 1.173 | 3.29 |
| 9 | 1.251 | 5.43 |
| 10 | 1.293 | 6.83 |
| 11 | 1.316 | 7.80 |
| 12 | 1.354 | 9.70 |
| 13 | 1.386 | 11.56 |
| 14 | 1.425 | 14.26 |
| 16 | 1.520 | 22.34 |
| 18 | 1.618 | 33.13 |
| 20 | 1.719 | 46.88 |
| 22 | 1.799 | 60.17 |
| 24 | 1.859 | 72.05 |
| 26 | 1.897 | 80.99 |
| 28 | 1.926 | 88.77 |
| 30 | 1.948 | 95.89 |
| all | 2.003 | 125.54 |

A complete set of bands would give about the cell's 292 electrons, so 166 are missing, all in transitions above 31.67 eV. One electron's strength at the energy ΔE adds (4π e² ħ²/mV)/ΔE² = 2.65 eV²/ΔE² to the static permittivity. So the permittivity here is too low, by at most 166 × 2.65/31.67² = 0.44, and by less as far as those transitions lie higher.

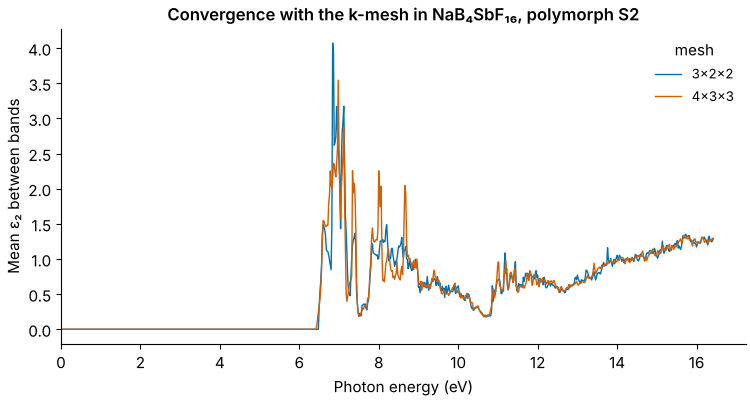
The mean ε₂ of transitions between bands on each k-mesh, as calculated, with no shift and no further smoothing.

#### The gap

The band edges were sought on the finer mesh and in a further run at the held density, at Γ and at the band edges' own points. These are VASP's levels in eV round the gap, where the edges and the least direct gap lie.

```
 k-point     1 :       0.5000    0.0000    0.3333
  band No.  band energies     occupation
    145      -2.3717      2.00000
    146      -2.0130      2.00000
    147       4.4122      0.00000
    148       4.5299      0.00000
```

So r²SCAN+rVV10 has the valence top at (0.5, 0, 0.333) and the conduction bottom at (0.5, 0, 0.333), and its gap is 4.4122 − (-2.0130) = 6.425 eV. The least direct gap is 6.425 eV, at (0.5, 0, 0.333).

A semilocal functional tends to make gaps too narrow, so the levels were calculated again in the hybrid HSE06. A gap needs fewer k-points than a spectrum does. It was run at 500 eV on a 2×2×2 mesh, with the band edges' own points added at no weight where the mesh lacks them. r²SCAN was run first with the same settings and no rVV10, to give the starting orbitals and a gap to compare with.

```
 k-point     6 :       0.5000    0.0000    0.5000
  band No.  band energies     occupation
    145      -2.3701      2.00000
    146      -2.0102      2.00000
    147       4.4357      0.00000
    148       4.5535      0.00000
```

Its gap is 4.4357 − (-2.0102) = 6.446 eV, and its least direct gap among these few points 6.446 eV. The hybrid then took these settings and cycles.

```
ENCUT = 500
NBANDS = 156
GGA = PE
LHFCALC = True
HFSCREEN = 0.20787
PRECFOCK = Fast
```

```
       N       E                     dE             d eps       ncg     rms          rms(c)
DAV:   1    -0.303567445087E+03   -0.30357E+03   -0.34428E+00  4980   0.111E+01    0.105E+00
DAV:   2    -0.303598009456E+03   -0.30564E-01   -0.26185E-01  5568   0.424E+00    0.881E-01
DAV:   3    -0.303592195837E+03    0.58136E-02   -0.21067E-02  4812   0.886E-01    0.600E-01
DAV:   4    -0.303589587665E+03    0.26082E-02   -0.61886E-03  3240   0.599E-01    0.403E-01
DAV:   5    -0.303588567528E+03    0.10201E-02   -0.14584E-03  1830   0.527E-01    0.295E-01
DAV:   6    -0.303588043071E+03    0.52446E-03   -0.12117E-03  1842   0.554E-01    0.219E-01
DAV:   7    -0.303587815440E+03    0.22763E-03   -0.11336E-03  1662   0.574E-01
   1 F= -.30358782E+03 E0= -.30358782E+03  d E =-.229739E-36
```

These are its levels at every point that was run.

```
 k-point     1 :       0.0000    0.0000    0.0000
  band No.  band energies     occupation
    145      -3.3221      2.00000
    146      -2.7056      2.00000
    147       4.8404      0.00000
    148       4.9997      0.00000
 k-point     2 :       0.5000    0.0000    0.0000
  band No.  band energies     occupation
    145      -3.1259      2.00000
    146      -2.6826      2.00000
    147       4.6980      0.00000
    148       4.8265      0.00000
 k-point     3 :       0.0000    0.5000    0.0000
  band No.  band energies     occupation
    145      -3.0899      2.00000
    146      -2.9699      2.00000
    147       4.9475      0.00000
    148       5.0759      0.00000
 k-point     4 :       0.5000    0.5000    0.0000
  band No.  band energies     occupation
    145      -3.0313      2.00000
    146      -2.8518      2.00000
    147       4.7315      0.00000
    148       4.9902      0.00000
 k-point     5 :       0.0000    0.0000    0.5000
  band No.  band energies     occupation
    145      -3.2530      2.00000
    146      -2.7064      2.00000
    147       4.8376      0.00000
    148       4.9859      0.00000
 k-point     6 :       0.5000    0.0000    0.5000
  band No.  band energies     occupation
    145      -3.1277      2.00000
    146      -2.6793      2.00000
    147       4.6965      0.00000
    148       4.8257      0.00000
 k-point     7 :       0.0000    0.5000    0.5000
  band No.  band energies     occupation
    145      -3.0775      2.00000
    146      -2.9638      2.00000
    147       4.9362      0.00000
    148       5.0776      0.00000
 k-point     8 :       0.5000    0.5000    0.5000
  band No.  band energies     occupation
    145      -3.0343      2.00000
    146      -2.8457      2.00000
    147       4.7304      0.00000
    148       4.9898      0.00000
 k-point     9 :       0.5000    0.0000    0.3333
  band No.  band energies     occupation
    145      -3.1273      2.00000
    146      -2.6801      2.00000
    147       4.6969      0.00000
    148       4.8259      0.00000
```

The valence top lies at (0.5, 0, 0.5) and the conduction bottom at (0.5, 0, 0.5), so the gap is 4.6965 − (-2.6793) = 7.376 eV. Among these points the least direct gap is 7.376 eV, at (0.5, 0, 0.5). At the same settings the hybrid thus changes the gap by +0.930 eV. Those settings, with no rVV10, a lower cutoff and fewer points, take the gap from r²SCAN+rVV10's 6.425 to 6.446 eV, which no error bar here covers. Against the gap of the spectrum's own bands, HSE06's lies 7.3758 − 6.4252 = 0.9506 eV higher. Moving all their empty levels up by that puts their least direct gap at 6.425 + 0.951 = 7.38 eV.

For an error bar both were run again on a 2×2×1 mesh. First r²SCAN, then HSE06:

```
 k-point     5 :       0.5000    0.0000    0.3333
  band No.  band energies     occupation
    145      -2.3698      2.00000
    146      -2.0109      2.00000
    147       4.4365      0.00000
    148       4.5537      0.00000
```

```
 k-point     5 :       0.5000    0.0000    0.3333
  band No.  band energies     occupation
    145      -3.1252      2.00000
    146      -2.6782      2.00000
    147       4.6978      0.00000
    148       4.8263      0.00000
```

Here the gaps are 4.4365 − (-2.0109) = 6.447 eV and 4.6978 − (-2.6782) = 7.376 eV, so the hybrid's change is +0.929 eV. HSE06's gaps on the two meshes differ by |7.3758 − 7.3760| = 0.0002 eV.

Heavy atoms' orbitals make up part of the band edges, so r²SCAN was also run with spinors and spin–orbit coupling, self-consistently on a 2×2×2 mesh with the band edges' own points added. These are the edges without the coupling, and then with it, where each level holds one electron.

```
 k-point     6 :       0.5000    0.0000    0.5000
  band No.  band energies     occupation
    145      -2.3701      2.00000
    146      -2.0101      2.00000
    147       4.4357      0.00000
    148       4.5535      0.00000
```

```
 k-point     6 :       0.5000    0.0000    0.5000
  band No.  band energies     occupation
    289      -2.3720      1.00000
    290      -2.3720      1.00000
    291      -2.0142      1.00000
    292      -2.0142      1.00000
    293       4.1746      0.00000
    294       4.1746      0.00000
    295       4.4897      0.00000
    296       4.4897      0.00000
 k-point     9 :       0.5000    0.0000    0.3333
  band No.  band energies     occupation
    289      -2.3720      1.00000
    290      -2.3717      1.00000
    291      -2.0152      1.00000
    292      -2.0149      1.00000
    293       4.1738      0.00000
    294       4.1760      0.00000
    295       4.4891      0.00000
    296       4.4913      0.00000
```

The gap goes from 4.4357 − (-2.0101) = 6.446 eV to 4.1738 − (-2.0142) = 6.188 eV, a change of -0.258 eV. Added to HSE06's gap, that gives 7.12 eV. The spectrum below leaves the coupling out.

#### Which transitions are allowed

A transition's oscillator strength along an axis is f = ΔE |r|² / (ħ²/2m), with r the dipole between its two states, read from VASP's file WAVEDER. It is added up over degenerate levels, for one spin. ħ²/2m is 3.810 eV Å². Here and below, physical constants are CODATA's. V1 is the highest filled band and C1 the lowest empty one. Here a transition counts as allowed if f reaches 0.05 along some axis, as forbidden if it stays under 0.001, and as weak in between. These are the lowest at the points of the further run, among those from at most the 11 highest filled bands to at most the 7 lowest empty ones, with r²SCAN+rVV10's own energies.

At (0.5, 0, 0.333):

| ΔE (eV) | From | To | r² along x, y, z (Å²) | f along x | f along y | f along z | Kind |
| --- | --- | --- | --- | --- | --- | --- | --- |
| 6.425 | V1 (F p 60%, Sb s 25% and Sb p 13%) | C1 (Sb p 70% and F p 14%) | 0.0493, 0.1261, 0.0035 | 0.0832 | 0.2126 | 0.0059 | allowed |
| 6.543 | V1 (F p 60%, Sb s 25% and Sb p 13%) | C2 (Sb p 69% and F p 16%) | 0.0723, 0.3609, 0.1207 | 0.1242 | 0.6198 | 0.2072 | allowed |
| 6.775 | V1 (F p 60%, Sb s 25% and Sb p 13%) | C3 (Sb p 69% and F p 16%) | 0.4051, 0.0149, 0.0254 | 0.7203 | 0.0265 | 0.0452 | allowed |
| 6.784 | V2 (F p 69% and Sb s 22%) | C1 (Sb p 70% and F p 14%) | 0.4277, 0.0019, 0.0175 | 0.7615 | 0.0034 | 0.0311 | allowed |
| 6.902 | V2 (F p 69% and Sb s 22%) | C2 (Sb p 69% and F p 16%) | 0.0014, 0.0544, 0.0389 | 0.0025 | 0.0986 | 0.0705 | allowed |
| 7.057 | V3 (F p 100%) | C1 (Sb p 70% and F p 14%) | 0.0013, 0.0002, 0.0003 | 0.0023 | 0.0004 | 0.0005 | weak |
| 7.066 | V1 (F p 60%, Sb s 25% and Sb p 13%) | C4 (Sb p 66% and F p 20%) | 0.0002, 0.0284, 0.0812 | 0.0003 | 0.0527 | 0.1506 | allowed |
| 7.133 | V2 (F p 69% and Sb s 22%) | C3 (Sb p 69% and F p 16%) | 0.0635, 0.0003, 0.0359 | 0.1188 | 0.0005 | 0.0673 | allowed |
| 7.153 | V4 (F p 100%) | C1 (Sb p 70% and F p 14%) | 0.0003, 0.0004, 0.0004 | 0.0006 | 0.0008 | 0.0008 | forbidden |
| 7.175 | V3 (F p 100%) | C2 (Sb p 69% and F p 16%) | 0.0000, 0.0001, 0.0001 | 0.0000 | 0.0001 | 0.0002 | forbidden |
| 7.200 | V5 (F p 99%) | C1 (Sb p 70% and F p 14%) | 0.0016, 0.0005, 0.0001 | 0.0031 | 0.0009 | 0.0003 | weak |
| 7.223 | V6 (F p 99%) | C1 (Sb p 70% and F p 14%) | 0.0091, 0.0066, 0.0011 | 0.0172 | 0.0124 | 0.0022 | weak |

At Γ:

| ΔE (eV) | From | To | r² along x, y, z (Å²) | f along x | f along y | f along z | Kind |
| --- | --- | --- | --- | --- | --- | --- | --- |
| 6.597 | V1 (F p 58%, Sb s 26% and Sb p 13%) | C1 (Sb p 68% and F p 17%) | 0.0007, 0.5507, 0.1022 | 0.0013 | 0.9535 | 0.1769 | allowed |
| 6.734 | V1 (F p 58%, Sb s 26% and Sb p 13%) | C2 (Sb p 69% and F p 18%) | 0.1663, 0.0521, 0.0140 | 0.2940 | 0.0921 | 0.0247 | allowed |
| 7.005 | V1 (F p 58%, Sb s 26% and Sb p 13%) | C3 (Sb p 67% and F p 18%) | 0.1723, 0.0389, 0.0174 | 0.3167 | 0.0715 | 0.0321 | allowed |
| 7.051 | V1 (F p 58%, Sb s 26% and Sb p 13%) | C4 (Sb p 68% and F p 19%) | 0.0926, 0.0006, 0.1123 | 0.1713 | 0.0011 | 0.2079 | allowed |
| 7.056 | V2 (F p 75% and Sb s 18%) | C1 (Sb p 68% and F p 17%) | 0.0232, 0.0213, 0.0314 | 0.0430 | 0.0395 | 0.0582 | allowed |
| 7.193 | V2 (F p 75% and Sb s 18%) | C2 (Sb p 69% and F p 18%) | 0.0652, 0.0361, 0.0879 | 0.1232 | 0.0682 | 0.1659 | allowed |
| 7.198 | V3 (F p 99%) | C1 (Sb p 68% and F p 17%) | 0.0015, 0.0000, 0.0011 | 0.0028 | 0.0001 | 0.0022 | weak |
| 7.289 | V4 (F p 100%) | C1 (Sb p 68% and F p 17%) | 0.0002, 0.0009, 0.0005 | 0.0004 | 0.0018 | 0.0009 | weak |
| 7.323 | V5 (F p 99%) | C1 (Sb p 68% and F p 17%) | 0.0013, 0.0013, 0.0017 | 0.0025 | 0.0026 | 0.0032 | weak |
| 7.335 | V3 (F p 99%) | C2 (Sb p 69% and F p 18%) | 0.0014, 0.0008, 0.0050 | 0.0026 | 0.0014 | 0.0095 | weak |
| 7.373 | V6 (F p 100%) | C1 (Sb p 68% and F p 17%) | 0.0007, 0.0004, 0.0013 | 0.0014 | 0.0007 | 0.0024 | weak |
| 7.388 | V7 (F p 99%) | C1 (Sb p 68% and F p 17%) | 0.0013, 0.0022, 0.0025 | 0.0026 | 0.0042 | 0.0049 | weak |

The lowest transition, at (0.5, 0, 0.333), goes from F p 60%, Sb s 25% and Sb p 13% to Sb p 70% and F p 14%. It is allowed, with f = 0.213 along y.

#### The spectrum

These are rows of VASP's imaginary part, every 0.1 eV and then every 0.5, on the 4×3×3 mesh, from just under the gap, before any shift.

```
  frequency dependent IMAGINARY DIELECTRIC FUNCTION (independent particle, no local field effects) density-density
     E(ev)      X         Y         Z        XY        YZ        ZX
    6.200000    0.000000    0.000000    0.000000    0.000000    0.000000    0.000000
    6.300000    0.000000    0.000000    0.000000    0.000000    0.000000    0.000000
    6.400000    0.000000    0.000000    0.000000    0.000000    0.000000    0.000000
    6.500000    0.276230    0.652971    0.067557   -0.259538   -0.063856   -0.063534
    6.600000    0.893137    2.986343    0.854510    0.048780   -1.216886   -0.503515
    6.700000    0.954193    2.442162    1.044734    0.131054   -1.153504   -0.596241
    6.800000    3.660154    1.374320    0.762155   -0.094263   -0.580494   -0.618370
    6.900000    4.958041    0.867349    0.834100   -0.145582   -0.546651   -0.119591
    7.000000    3.790588    1.202753    2.454088    0.157730   -1.622526   -0.159801
    7.100000    2.347207    0.911691    3.547858   -0.146161   -1.589576    0.530967
    7.200000    0.501182    0.120612    0.542143    0.134999   -0.054518   -0.308656
    7.300000    0.434266    0.366436    1.319584    0.071342   -0.145840    0.100628
    7.400000    1.533606    0.669723    3.670304   -0.377380   -1.019656    1.295203
    7.500000    0.255128    0.150914    0.162987   -0.017370   -0.004369   -0.007912
    7.600000    0.395836    0.234806    0.278986   -0.040419    0.035289   -0.002747
    7.700000    0.463733    0.246292    0.253744   -0.017666   -0.014225    0.007234
    7.800000    0.468762    1.244161    1.024726   -0.081092    0.764145   -0.023299
    7.900000    0.540261    1.840032    1.347299   -0.076510    1.197077   -0.043970
    8.000000    0.518947    4.176497    2.752710   -0.123514    2.853215   -0.059540
    8.100000    0.813060    0.701437    0.667500    0.002090   -0.071799   -0.006465
    8.200000    1.120230    0.856474    0.931440    0.050237    0.130964    0.134334
    8.300000    0.918498    0.806308    0.882755   -0.013681    0.046801    0.046613
    8.400000    0.775619    0.599856    0.722200    0.029987    0.042186   -0.074420
    8.500000    0.897809    0.699061    0.665394    0.069155    0.104905    0.080072
    8.600000    0.666684    0.727190    0.745269    0.067203    0.202051    0.013934
    8.700000    0.693253    1.491370    1.139977    0.118260    0.630109   -0.051556
    8.800000    0.646928    1.355795    0.827395    0.010588    0.406991    0.040717
    8.900000    0.626522    1.171964    0.757584    0.062499    0.322261    0.074169
    9.000000    0.751560    0.808078    0.511137    0.039543    0.192518    0.074629
    9.100000    0.752344    0.601183    0.532762    0.046468    0.019577   -0.040883
    9.200000    0.748874    0.614131    0.510414    0.050094    0.003355    0.013359
    9.300000    0.530805    0.525102    0.628810    0.045929   -0.057300    0.032701
    9.400000    0.844665    0.682675    1.039226   -0.018734   -0.197167    0.070933
    9.500000    0.646574    0.539604    0.878776   -0.007443   -0.167128    0.081802
    9.600000    0.537359    0.504180    0.477238    0.056012   -0.098605   -0.001498
    9.700000    0.639121    0.486299    0.367688    0.040403   -0.043562   -0.045727
    9.800000    0.680909    0.553282    0.467005   -0.092967   -0.006356    0.012421
    9.900000    0.613178    0.583913    0.647568   -0.078028   -0.024754   -0.004248
   10.000000    0.581561    0.515758    0.440775   -0.037128   -0.013174   -0.003761
   10.100000    0.481423    0.494405    0.421629   -0.041122    0.054001   -0.041802
   10.200000    0.364773    0.549117    0.542216   -0.029329    0.165674   -0.021139
   10.300000    0.287904    0.483938    0.412611    0.020757    0.130768    0.032270
   10.400000    0.240050    0.409518    0.255114    0.004023    0.071944    0.002385
   10.500000    0.243508    0.419139    0.361914    0.026156    0.144857    0.045292
   10.600000    0.175664    0.275305    0.173936    0.024251    0.019748    0.008714
   10.700000    0.150742    0.251614    0.140214    0.018689    0.009829    0.011487
   10.800000    0.201936    0.293901    0.188952   -0.001608   -0.013029    0.012867
   10.900000    0.564710    0.400489    0.514724   -0.019025   -0.016280   -0.143779
   11.000000    0.897994    0.495652    1.339834   -0.115971    0.015863   -0.176767
   11.100000    0.617359    0.410132    0.662788   -0.022849   -0.052271   -0.018229
   11.200000    1.261250    0.673834    1.058117    0.050339   -0.079757   -0.060526
   11.300000    0.950684    0.632837    0.801514    0.002067   -0.110594    0.289045
   11.400000    0.635824    0.621581    0.749935    0.013234   -0.045360    0.090522
   11.500000    0.576843    0.503610    0.470894    0.011377    0.000631   -0.025149
   11.600000    0.642661    0.579882    0.566898    0.049140    0.019460    0.098720
   11.700000    0.694253    0.502987    0.703353    0.040926   -0.044846    0.071290
   11.800000    1.106535    0.708727    0.775508    0.012165    0.086025   -0.013578
   11.900000    1.205107    0.552306    0.671568    0.116383   -0.014375   -0.225651
   12.000000    0.872138    0.535914    0.608482   -0.006349   -0.004116   -0.089319
   12.100000    0.721742    0.605431    0.682029    0.010435   -0.034425   -0.059367
   12.200000    0.679223    0.620112    0.741099   -0.016624   -0.114674   -0.007633
   12.300000    0.751909    0.649851    0.613785   -0.040622   -0.061759    0.020126
   12.400000    0.801939    0.644364    0.652604   -0.047060   -0.026698    0.004846
   12.500000    0.607179    0.537532    0.591239    0.019459    0.051263    0.009444
   12.600000    0.618090    0.560475    0.592891    0.023732    0.054082    0.033525
   12.700000    0.597079    0.582460    0.492166    0.013544    0.037376    0.018136
   12.800000    0.638349    0.600645    0.610137    0.002529    0.050724    0.046899
   12.900000    0.628030    0.589702    0.638483    0.007196    0.037689    0.003122
   13.000000    0.598263    0.637437    0.688378   -0.004417    0.050151   -0.000043
   13.100000    0.612554    0.644215    0.743845    0.001043    0.047712    0.017939
   13.200000    0.685119    0.665911    0.681913   -0.018245   -0.006515    0.001761
   13.300000    0.742362    0.716810    0.742090   -0.010337   -0.024637    0.019929
   13.400000    0.798946    0.878439    0.861435    0.037366   -0.045310   -0.037110
   13.500000    0.795900    0.879024    0.856152   -0.014457   -0.033447   -0.018954
   13.600000    0.904115    0.889685    0.844910   -0.045251   -0.008802   -0.027192
   13.700000    0.943652    0.923935    0.963649    0.001447   -0.005900   -0.008462
   13.800000    0.976769    0.934406    0.997429   -0.006838    0.078795   -0.045623
   13.900000    0.949999    0.905928    0.978085    0.005011    0.057778   -0.065931
   14.000000    1.034944    0.958739    0.947418   -0.050356    0.080468   -0.020824
   14.100000    1.091850    1.010331    0.964499   -0.037248    0.078584   -0.011833
   14.200000    1.035654    0.908567    0.839500    0.014892    0.062013    0.005945
   14.300000    1.125320    0.948900    0.822942   -0.003351    0.071610    0.015056
   14.400000    1.090736    0.994357    0.856245   -0.021108    0.018482    0.026221
   14.500000    1.194841    1.018629    0.894460   -0.025050    0.039047    0.005535
   14.600000    1.065459    1.114964    0.891586   -0.022708    0.031332    0.020836
   14.700000    0.940158    1.095247    0.811330   -0.064467    0.040288    0.004086
   14.800000    1.134851    1.156876    0.889975   -0.042013   -0.011754    0.007740
   14.900000    1.136567    1.181018    1.120765   -0.028450    0.055484   -0.050232
   15.000000    1.151817    1.043096    0.945960   -0.017422   -0.020831   -0.041699
   15.100000    1.100674    1.131289    0.954929    0.027441   -0.033045   -0.015669
   15.200000    1.134335    1.247756    1.058776    0.011771   -0.058524    0.002772
   15.300000    1.144186    1.260702    1.176980   -0.027801   -0.056542    0.006924
   15.400000    1.065291    1.186512    1.269186    0.006772   -0.054707   -0.029556
   15.500000    1.144268    1.208544    1.210842    0.117528   -0.067408   -0.035089
   15.600000    1.162076    1.348404    1.351816    0.046205   -0.028798   -0.022912
   15.700000    1.180868    1.457716    1.379133    0.019542   -0.014714    0.002211
   15.800000    1.136375    1.449641    1.418557    0.052766    0.021006   -0.023338
   15.900000    0.987184    1.240540    1.287706   -0.000574   -0.041910    0.003999
   16.000000    1.043374    1.278475    1.401462    0.026626   -0.001717   -0.008667
   16.100000    1.143930    1.246154    1.338510    0.011739    0.044389    0.008942
   16.200000    1.132647    1.208388    1.372630   -0.004468    0.100652   -0.049150
   16.300000    1.053224    1.232893    1.378680    0.063051    0.078352   -0.012558
   16.400000    1.186873    1.372683    1.366985    0.032573    0.109177   -0.045667
   16.500000    1.121655    1.346492    1.359762    0.007158    0.068992    0.031580
   17.000000    1.264250    1.253295    1.286670   -0.036011    0.065159   -0.006590
   17.500000    1.387502    1.443536    1.303206    0.011915   -0.030398    0.017588
   18.000000    1.793333    1.366217    1.383930   -0.087078    0.005880   -0.000955
   18.500000    1.661864    1.434644    1.539085    0.019108   -0.012480   -0.038867
   19.000000    1.554170    1.497252    1.610266   -0.031513   -0.023761    0.015911
   19.500000    1.467023    1.426612    1.483244    0.003290   -0.011328   -0.002518
   20.000000    1.347276    1.288373    1.412511    0.028353    0.005728    0.024165
   20.500000    1.298158    1.289244    1.337745    0.054262   -0.005380   -0.007572
   21.000000    1.269491    1.330179    1.300682    0.061420   -0.057018   -0.000065
   21.500000    1.287095    1.265014    1.256497    0.028542   -0.081981   -0.041054
   22.000000    1.204572    1.291633    1.176673    0.035987   -0.047123   -0.018119
   22.500000    1.093747    1.329895    1.165629    0.062742   -0.107125    0.001076
   23.000000    1.089072    1.200117    1.134150   -0.009797   -0.089263    0.032625
   23.500000    0.913332    1.010977    0.967542    0.041366   -0.056266   -0.018899
   24.000000    0.827061    0.998452    0.916265   -0.005169   -0.054251    0.024375
```

Every transition under 30 eV was moved up by the 0.951 eV that brings the gap to HSE06's, with its dipole kept, and ε₁ was found again. That takes the mean static permittivity from 2.00 to 1.94, with principal values from 1.91 to 1.95.

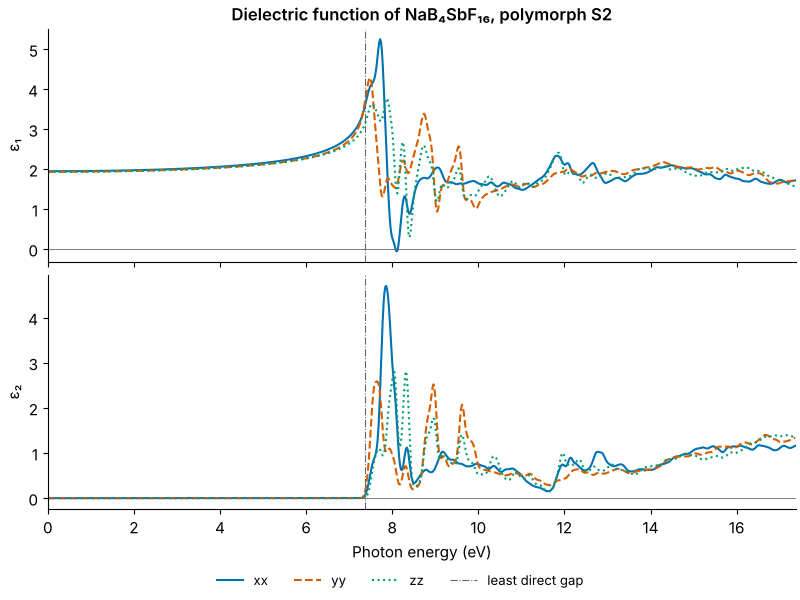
The real (top) and imaginary (bottom) diagonal parts of the dielectric tensor from independent transitions in r²SCAN+rVV10, moved up by 0.95 eV to HSE06's gap, smoothed by 0.05 eV.

The table gives the tensor that results, in the axes above, each value as a mean over 0.02 eV. The complex index is n + ik = √ε, the absorption coefficient is α = 4πk/λ, and the reflectance face on is |(√ε − 1)/(√ε + 1)|². In the table n, k and α are those of the mean of the tensor's diagonal, and R is the mean over its three principal polarisations.

| Energy (eV) | ε₁ xx | ε₁ yy | ε₁ zz | ε₁ xy | ε₁ xz | ε₁ yz | ε₂ xx | ε₂ yy | ε₂ zz | ε₂ xy | ε₂ xz | ε₂ yz | n | k | α (1/µm) | R (%) |
| --- | --- | --- | --- | --- | --- | --- | --- | --- | --- | --- | --- | --- | --- | --- | --- | --- |
| 0.0 | 1.95 | 1.93 | 1.93 | 0.00 | 0.00 | -0.02 | 0.00 | 0.00 | 0.00 | 0.00 | 0.00 | 0.00 | 1.392 | 0.000 | 0.00 | 2.7 |
| 0.5 | 1.95 | 1.93 | 1.93 | 0.00 | 0.00 | -0.02 | 0.00 | 0.00 | 0.00 | 0.00 | 0.00 | 0.00 | 1.392 | 0.000 | 0.00 | 2.7 |
| 1.0 | 1.95 | 1.94 | 1.94 | 0.00 | 0.00 | -0.02 | 0.00 | 0.00 | 0.00 | 0.00 | 0.00 | 0.00 | 1.394 | 0.000 | 0.00 | 2.7 |
| 1.5 | 1.96 | 1.94 | 1.94 | 0.00 | 0.00 | -0.02 | 0.00 | 0.00 | 0.00 | 0.00 | 0.00 | 0.00 | 1.396 | 0.000 | 0.00 | 2.7 |
| 2.0 | 1.97 | 1.95 | 1.95 | 0.00 | 0.00 | -0.02 | 0.00 | 0.00 | 0.00 | 0.00 | 0.00 | 0.00 | 1.400 | 0.000 | 0.00 | 2.8 |
| 2.5 | 1.99 | 1.97 | 1.97 | 0.00 | 0.00 | -0.03 | 0.00 | 0.00 | 0.00 | 0.00 | 0.00 | 0.00 | 1.405 | 0.000 | 0.00 | 2.8 |
| 3.0 | 2.00 | 1.99 | 1.98 | 0.00 | 0.00 | -0.03 | 0.00 | 0.00 | 0.00 | 0.00 | 0.00 | 0.00 | 1.411 | 0.000 | 0.00 | 2.9 |
| 3.5 | 2.03 | 2.01 | 2.01 | 0.00 | 0.00 | -0.03 | 0.00 | 0.00 | 0.00 | 0.00 | 0.00 | 0.00 | 1.419 | 0.000 | 0.00 | 3.0 |
| 4.0 | 2.06 | 2.04 | 2.03 | 0.00 | 0.00 | -0.03 | 0.00 | 0.00 | 0.00 | 0.00 | 0.00 | 0.00 | 1.429 | 0.000 | 0.00 | 3.1 |
| 4.5 | 2.10 | 2.07 | 2.07 | 0.00 | 0.00 | -0.04 | 0.00 | 0.00 | 0.00 | 0.00 | 0.00 | 0.00 | 1.442 | 0.000 | 0.00 | 3.3 |
| 5.0 | 2.15 | 2.12 | 2.12 | 0.00 | 0.00 | -0.05 | 0.00 | 0.00 | 0.00 | 0.00 | 0.00 | 0.00 | 1.459 | 0.000 | 0.00 | 3.5 |
| 5.5 | 2.22 | 2.18 | 2.18 | 0.00 | -0.01 | -0.06 | 0.00 | 0.00 | 0.00 | 0.00 | 0.00 | 0.00 | 1.481 | 0.000 | 0.00 | 3.8 |
| 6.0 | 2.32 | 2.27 | 2.26 | -0.01 | -0.01 | -0.08 | 0.00 | 0.00 | 0.00 | 0.00 | 0.00 | 0.00 | 1.512 | 0.000 | 0.00 | 4.2 |
| 6.4 | 2.45 | 2.38 | 2.36 | -0.01 | -0.02 | -0.11 | 0.00 | 0.00 | 0.00 | 0.00 | 0.00 | 0.00 | 1.548 | 0.000 | 0.00 | 4.6 |
| 6.5 | 2.49 | 2.41 | 2.39 | -0.01 | -0.02 | -0.12 | 0.00 | 0.00 | 0.00 | 0.00 | 0.00 | 0.00 | 1.559 | 0.000 | 0.00 | 4.8 |
| 6.6 | 2.53 | 2.45 | 2.43 | -0.01 | -0.02 | -0.13 | 0.00 | 0.00 | 0.00 | 0.00 | 0.00 | 0.00 | 1.572 | 0.000 | 0.00 | 4.9 |
| 6.7 | 2.58 | 2.50 | 2.47 | -0.01 | -0.03 | -0.15 | 0.00 | 0.00 | 0.00 | 0.00 | 0.00 | 0.00 | 1.587 | 0.000 | 0.00 | 5.1 |
| 6.8 | 2.65 | 2.56 | 2.52 | -0.01 | -0.03 | -0.17 | 0.00 | 0.00 | 0.00 | 0.00 | 0.00 | 0.00 | 1.604 | 0.000 | 0.00 | 5.4 |
| 6.9 | 2.72 | 2.63 | 2.57 | -0.01 | -0.04 | -0.19 | 0.00 | 0.00 | 0.00 | 0.00 | 0.00 | 0.00 | 1.625 | 0.000 | 0.00 | 5.7 |
| 7.0 | 2.81 | 2.71 | 2.64 | -0.02 | -0.05 | -0.22 | 0.00 | 0.00 | 0.00 | 0.00 | 0.00 | 0.00 | 1.649 | 0.000 | 0.00 | 6.0 |
| 7.1 | 2.93 | 2.83 | 2.72 | -0.02 | -0.06 | -0.26 | 0.00 | 0.00 | 0.00 | 0.00 | 0.00 | 0.00 | 1.680 | 0.000 | 0.00 | 6.4 |
| 7.2 | 3.08 | 2.99 | 2.82 | -0.03 | -0.09 | -0.33 | 0.00 | 0.00 | 0.00 | 0.00 | 0.00 | 0.00 | 1.721 | 0.000 | 0.00 | 7.0 |
| 7.3 | 3.30 | 3.26 | 2.96 | -0.05 | -0.13 | -0.42 | 0.00 | 0.00 | 0.00 | 0.00 | 0.00 | 0.00 | 1.782 | 0.000 | 0.00 | 7.9 |
| 7.4 | 3.75 | 3.95 | 3.21 | -0.16 | -0.23 | -0.63 | 0.08 | 0.19 | 0.02 | -0.08 | -0.02 | -0.01 | 1.907 | 0.026 | 1.93 | 9.7 |
| 7.5 | 4.17 | 4.65 | 3.74 | 0.22 | -0.43 | -1.22 | 0.61 | 1.22 | 0.26 | -0.28 | -0.23 | -0.29 | 2.053 | 0.170 | 12.90 | 11.9 |
| 7.6 | 4.19 | 2.90 | 3.49 | 0.13 | -0.15 | -0.53 | 0.92 | 2.62 | 0.91 | 0.11 | -0.55 | -1.15 | 1.917 | 0.387 | 29.81 | 12.1 |
| 7.7 | 5.47 | 2.06 | 3.28 | -0.05 | 0.09 | -0.07 | 1.22 | 3.04 | 1.29 | 0.26 | -0.79 | -1.40 | 1.956 | 0.473 | 36.92 | 14.4 |
| 7.8 | 4.43 | 1.37 | 3.36 | -0.08 | 0.67 | 0.00 | 4.83 | 1.09 | 0.79 | -0.26 | -0.19 | -0.56 | 1.849 | 0.605 | 47.82 | 12.4 |
| 7.9 | 1.85 | 2.18 | 4.23 | 0.00 | 0.58 | -0.62 | 4.42 | 0.97 | 1.97 | 0.26 | -0.25 | -1.27 | 1.796 | 0.683 | 54.72 | 14.5 |
| 8.0 | 0.31 | 1.69 | 3.59 | -0.19 | 0.85 | 0.32 | 2.51 | 0.77 | 2.05 | 0.16 | -0.08 | -1.14 | 1.490 | 0.595 | 48.27 | 13.1 |
| 8.1 | -0.62 | 1.27 | 0.10 | 0.18 | -0.24 | 1.84 | 2.21 | 0.43 | 1.92 | -0.03 | 0.38 | -0.66 | 0.946 | 0.803 | 65.95 | 23.4 |
| 8.2 | 0.78 | 2.13 | 2.51 | -0.12 | 0.53 | 0.69 | 0.51 | 0.29 | 0.97 | 0.12 | -0.10 | -0.09 | 1.361 | 0.216 | 17.97 | 5.1 |
| 8.3 | 1.75 | 2.16 | 2.67 | -0.28 | 0.70 | 0.47 | 1.15 | 1.19 | 3.98 | -0.36 | 1.29 | -1.34 | 1.618 | 0.651 | 54.78 | 10.8 |
| 8.4 | 0.56 | 1.84 | -0.52 | 0.17 | -0.76 | 1.49 | 0.71 | 0.23 | 0.82 | -0.08 | 0.30 | -0.19 | 0.862 | 0.341 | 29.02 | 21.0 |
| 8.5 | 1.38 | 2.37 | 1.42 | 0.03 | -0.23 | 1.05 | 0.27 | 0.18 | 0.22 | -0.04 | 0.00 | 0.03 | 1.315 | 0.084 | 7.27 | 3.3 |
| 8.6 | 1.66 | 2.70 | 1.93 | 0.04 | -0.11 | 1.00 | 0.42 | 0.28 | 0.31 | -0.05 | 0.01 | 0.01 | 1.453 | 0.116 | 10.10 | 3.9 |
| 8.7 | 1.69 | 3.44 | 2.73 | -0.04 | -0.15 | 1.47 | 0.55 | 0.44 | 0.49 | -0.04 | 0.00 | 0.08 | 1.626 | 0.152 | 13.38 | 6.0 |
| 8.8 | 1.66 | 3.09 | 2.28 | 0.09 | -0.02 | 1.15 | 0.70 | 1.86 | 1.55 | -0.14 | -0.02 | 1.13 | 1.590 | 0.431 | 38.44 | 7.3 |
| 8.9 | 1.83 | 2.79 | 2.20 | 0.07 | 0.00 | 0.70 | 0.58 | 1.84 | 1.40 | -0.05 | -0.05 | 1.18 | 1.562 | 0.408 | 36.79 | 7.0 |
| 9.0 | 2.05 | 0.89 | 1.12 | 0.15 | 0.05 | -0.82 | 0.66 | 2.93 | 2.06 | -0.07 | -0.02 | 1.74 | 1.355 | 0.694 | 63.30 | 11.9 |
| 9.1 | 2.09 | 1.46 | 1.58 | 0.14 | 0.09 | -0.33 | 0.86 | 0.66 | 0.68 | -0.02 | -0.06 | -0.05 | 1.336 | 0.274 | 25.24 | 3.6 |
| 9.2 | 1.68 | 1.60 | 1.58 | 0.03 | -0.03 | -0.10 | 1.07 | 1.07 | 1.17 | 0.06 | 0.16 | 0.12 | 1.337 | 0.413 | 38.47 | 5.1 |
| 9.3 | 1.62 | 1.72 | 1.52 | 0.13 | -0.07 | 0.10 | 0.89 | 0.67 | 0.81 | -0.02 | -0.04 | -0.03 | 1.309 | 0.301 | 28.41 | 3.5 |
| 9.4 | 1.72 | 2.11 | 1.67 | 0.11 | 0.08 | 0.29 | 0.88 | 0.89 | 0.83 | 0.07 | 0.06 | 0.17 | 1.389 | 0.312 | 29.72 | 4.3 |
| 9.5 | 1.61 | 2.41 | 2.03 | 0.06 | -0.03 | 0.49 | 0.76 | 0.84 | 0.69 | -0.02 | 0.03 | 0.21 | 1.444 | 0.264 | 25.44 | 4.5 |
| 9.6 | 1.68 | 2.83 | 2.08 | 0.07 | 0.00 | 0.67 | 0.83 | 2.83 | 1.82 | 0.15 | -0.02 | 1.46 | 1.590 | 0.575 | 55.91 | 9.0 |
| 9.7 | 1.66 | 1.23 | 1.22 | -0.04 | 0.05 | -0.42 | 0.72 | 1.36 | 1.01 | 0.12 | 0.06 | 0.51 | 1.241 | 0.414 | 40.73 | 5.6 |
| 9.8 | 1.71 | 1.30 | 1.40 | 0.02 | 0.04 | -0.35 | 0.68 | 1.25 | 0.77 | 0.04 | 0.06 | 0.33 | 1.264 | 0.356 | 35.38 | 4.5 |
| 9.9 | 1.77 | 1.04 | 1.31 | 0.01 | 0.04 | -0.34 | 0.72 | 1.30 | 0.77 | 0.00 | 0.10 | 0.37 | 1.232 | 0.378 | 37.92 | 5.0 |
| 10.0 | 1.64 | 1.08 | 1.50 | -0.02 | -0.08 | -0.40 | 0.81 | 0.67 | 0.49 | 0.07 | 0.01 | 0.07 | 1.216 | 0.269 | 27.31 | 3.0 |
| 10.1 | 1.67 | 1.25 | 1.58 | -0.04 | 0.01 | -0.33 | 0.69 | 0.64 | 0.55 | 0.02 | 0.03 | 0.04 | 1.250 | 0.250 | 25.61 | 2.8 |
| 10.2 | 1.58 | 1.39 | 1.78 | -0.03 | 0.01 | -0.32 | 0.64 | 0.67 | 0.52 | 0.06 | 0.04 | 0.01 | 1.281 | 0.238 | 24.65 | 2.8 |
| 10.3 | 1.70 | 1.45 | 1.83 | -0.07 | 0.02 | -0.26 | 0.67 | 0.56 | 0.89 | 0.01 | 0.02 | -0.18 | 1.316 | 0.268 | 27.93 | 3.2 |
| 10.4 | 1.55 | 1.45 | 1.45 | -0.02 | -0.02 | -0.09 | 0.69 | 0.54 | 0.91 | 0.00 | 0.09 | -0.17 | 1.251 | 0.286 | 30.15 | 2.9 |
| 10.5 | 1.55 | 1.47 | 1.23 | 0.01 | -0.10 | 0.00 | 0.55 | 0.54 | 0.67 | 0.03 | 0.07 | -0.07 | 1.214 | 0.242 | 25.75 | 2.2 |
| 10.6 | 1.69 | 1.54 | 1.40 | -0.05 | -0.07 | 0.02 | 0.66 | 0.51 | 0.50 | 0.03 | -0.04 | -0.11 | 1.262 | 0.219 | 23.58 | 2.3 |
| 10.7 | 1.61 | 1.59 | 1.57 | -0.11 | 0.00 | 0.03 | 0.61 | 0.51 | 0.36 | -0.02 | -0.02 | -0.03 | 1.277 | 0.194 | 21.01 | 2.2 |
| 10.8 | 1.59 | 1.64 | 1.74 | -0.06 | -0.04 | 0.02 | 0.70 | 0.57 | 0.47 | -0.08 | 0.00 | 0.00 | 1.306 | 0.222 | 24.25 | 2.7 |
| 10.9 | 1.53 | 1.57 | 1.50 | 0.02 | -0.02 | 0.06 | 0.56 | 0.52 | 0.60 | -0.04 | 0.01 | 0.01 | 1.258 | 0.223 | 24.59 | 2.3 |
| 11.0 | 1.45 | 1.56 | 1.56 | 0.01 | -0.03 | 0.08 | 0.51 | 0.53 | 0.43 | -0.02 | -0.01 | 0.01 | 1.250 | 0.195 | 21.73 | 2.0 |
| 11.1 | 1.49 | 1.63 | 1.67 | 0.03 | 0.01 | 0.09 | 0.36 | 0.47 | 0.44 | -0.03 | 0.00 | 0.10 | 1.275 | 0.166 | 18.69 | 2.0 |
| 11.2 | 1.57 | 1.61 | 1.58 | 0.05 | 0.04 | -0.02 | 0.30 | 0.59 | 0.54 | 0.01 | 0.02 | 0.20 | 1.272 | 0.187 | 21.22 | 2.2 |
| 11.3 | 1.66 | 1.52 | 1.56 | 0.01 | -0.02 | -0.09 | 0.27 | 0.47 | 0.39 | -0.01 | 0.05 | 0.10 | 1.265 | 0.149 | 17.10 | 1.9 |
| 11.4 | 1.74 | 1.62 | 1.72 | 0.03 | -0.01 | -0.05 | 0.23 | 0.39 | 0.29 | 0.01 | 0.02 | 0.08 | 1.307 | 0.116 | 13.46 | 2.1 |
| 11.5 | 1.80 | 1.61 | 1.70 | 0.01 | -0.04 | -0.13 | 0.19 | 0.34 | 0.23 | 0.01 | 0.00 | 0.05 | 1.308 | 0.097 | 11.29 | 2.0 |
| 11.6 | 1.95 | 1.73 | 1.87 | 0.00 | -0.04 | -0.09 | 0.14 | 0.29 | 0.14 | 0.01 | 0.01 | 0.01 | 1.362 | 0.070 | 8.18 | 2.5 |
| 11.7 | 2.13 | 1.82 | 2.09 | -0.02 | -0.06 | -0.08 | 0.18 | 0.28 | 0.15 | 0.01 | 0.01 | -0.01 | 1.420 | 0.071 | 8.46 | 3.1 |
| 11.8 | 2.40 | 1.95 | 2.43 | -0.04 | -0.15 | -0.03 | 0.40 | 0.39 | 0.35 | -0.02 | -0.05 | 0.02 | 1.509 | 0.126 | 15.02 | 4.4 |
| 11.9 | 2.37 | 1.94 | 2.56 | -0.03 | 0.00 | -0.05 | 0.65 | 0.34 | 0.75 | -0.01 | -0.20 | -0.03 | 1.525 | 0.191 | 22.98 | 4.9 |
| 12.0 | 2.04 | 1.88 | 1.61 | 0.10 | 0.17 | -0.11 | 0.63 | 0.38 | 0.84 | -0.02 | -0.07 | 0.04 | 1.376 | 0.223 | 27.18 | 3.6 |
| 12.1 | 2.33 | 2.00 | 2.05 | 0.04 | 0.17 | -0.11 | 0.82 | 0.53 | 0.71 | -0.05 | 0.14 | -0.06 | 1.477 | 0.233 | 28.52 | 4.6 |
| 12.2 | 1.76 | 1.94 | 1.80 | 0.00 | 0.18 | -0.08 | 0.62 | 0.61 | 0.58 | 0.06 | -0.02 | -0.07 | 1.372 | 0.220 | 27.20 | 3.3 |
| 12.3 | 1.76 | 1.88 | 1.83 | 0.04 | -0.06 | 0.01 | 0.75 | 0.66 | 0.89 | -0.05 | 0.20 | -0.11 | 1.379 | 0.277 | 34.57 | 4.0 |
| 12.4 | 1.83 | 1.75 | 1.47 | 0.01 | -0.13 | 0.09 | 0.63 | 0.62 | 0.89 | 0.03 | 0.06 | -0.16 | 1.325 | 0.270 | 33.88 | 3.5 |
| 12.5 | 2.00 | 1.88 | 1.79 | 0.04 | 0.01 | 0.04 | 0.62 | 0.57 | 0.63 | 0.04 | 0.04 | -0.01 | 1.392 | 0.217 | 27.48 | 3.5 |
| 12.6 | 2.09 | 1.81 | 1.85 | -0.01 | -0.09 | -0.02 | 0.68 | 0.55 | 0.60 | 0.05 | 0.13 | 0.01 | 1.400 | 0.217 | 27.76 | 3.6 |
| 12.7 | 2.15 | 1.89 | 1.75 | -0.01 | -0.15 | 0.03 | 1.05 | 0.49 | 0.75 | 0.01 | 0.03 | -0.03 | 1.415 | 0.269 | 34.64 | 4.2 |
| 12.8 | 1.78 | 1.83 | 1.73 | 0.03 | -0.14 | -0.03 | 0.96 | 0.54 | 0.57 | 0.02 | -0.10 | 0.02 | 1.359 | 0.255 | 33.02 | 3.5 |
| 12.9 | 1.63 | 1.88 | 1.81 | -0.05 | 0.03 | -0.02 | 1.04 | 0.55 | 0.63 | 0.10 | -0.19 | -0.06 | 1.360 | 0.273 | 35.75 | 3.9 |
| 13.0 | 1.69 | 1.96 | 1.95 | -0.03 | 0.01 | -0.04 | 0.76 | 0.56 | 0.66 | 0.02 | -0.10 | -0.03 | 1.386 | 0.238 | 31.39 | 3.6 |
| 13.1 | 1.70 | 1.95 | 1.82 | -0.05 | 0.08 | -0.04 | 0.70 | 0.58 | 0.78 | -0.01 | -0.01 | -0.09 | 1.373 | 0.250 | 33.26 | 3.6 |
| 13.2 | 1.79 | 1.96 | 1.74 | -0.04 | 0.04 | 0.05 | 0.73 | 0.66 | 0.65 | -0.02 | 0.01 | -0.12 | 1.376 | 0.247 | 32.98 | 3.6 |
| 13.3 | 1.77 | 1.88 | 1.79 | -0.01 | 0.02 | 0.11 | 0.75 | 0.65 | 0.64 | -0.04 | 0.01 | -0.05 | 1.369 | 0.249 | 33.55 | 3.5 |
| 13.4 | 1.65 | 1.85 | 1.79 | 0.04 | 0.02 | 0.11 | 0.68 | 0.59 | 0.60 | -0.03 | 0.01 | 0.00 | 1.348 | 0.232 | 31.46 | 3.2 |
| 13.5 | 1.76 | 1.93 | 1.83 | 0.01 | 0.02 | 0.06 | 0.56 | 0.52 | 0.54 | 0.02 | 0.01 | 0.07 | 1.370 | 0.197 | 26.89 | 3.1 |
| 13.6 | 1.83 | 1.99 | 1.86 | -0.01 | 0.01 | 0.04 | 0.58 | 0.55 | 0.50 | 0.02 | 0.00 | 0.02 | 1.389 | 0.196 | 27.08 | 3.3 |
| 13.7 | 1.89 | 1.99 | 2.00 | -0.02 | 0.01 | 0.04 | 0.62 | 0.61 | 0.54 | -0.01 | 0.03 | 0.06 | 1.416 | 0.208 | 28.92 | 3.7 |
| 13.8 | 1.88 | 2.01 | 2.03 | -0.01 | -0.03 | 0.00 | 0.64 | 0.58 | 0.62 | 0.01 | 0.03 | 0.06 | 1.422 | 0.216 | 30.19 | 3.8 |
| 13.9 | 1.90 | 2.06 | 2.03 | -0.02 | -0.02 | 0.01 | 0.63 | 0.63 | 0.71 | 0.00 | 0.01 | 0.05 | 1.432 | 0.229 | 32.23 | 4.0 |
| 14.0 | 1.96 | 2.06 | 2.02 | -0.01 | 0.00 | -0.01 | 0.64 | 0.63 | 0.68 | -0.02 | 0.03 | 0.04 | 1.437 | 0.227 | 32.16 | 4.0 |
| 14.1 | 2.03 | 2.09 | 1.96 | -0.02 | -0.03 | -0.05 | 0.64 | 0.64 | 0.75 | 0.00 | 0.02 | 0.02 | 1.443 | 0.233 | 33.30 | 4.2 |
| 14.2 | 2.04 | 2.14 | 2.04 | 0.00 | -0.02 | -0.03 | 0.77 | 0.70 | 0.78 | 0.00 | 0.03 | -0.03 | 1.463 | 0.257 | 36.96 | 4.6 |
| 14.3 | 2.06 | 2.20 | 2.07 | 0.01 | -0.06 | -0.01 | 0.73 | 0.77 | 0.72 | -0.01 | -0.01 | -0.04 | 1.473 | 0.251 | 36.34 | 4.6 |
| 14.4 | 2.04 | 2.12 | 1.90 | -0.03 | -0.02 | 0.02 | 0.77 | 0.83 | 0.89 | -0.01 | -0.02 | -0.04 | 1.450 | 0.285 | 41.60 | 4.7 |
| 14.5 | 2.10 | 2.09 | 1.99 | -0.02 | -0.02 | 0.05 | 0.88 | 0.90 | 0.86 | -0.01 | -0.03 | -0.02 | 1.467 | 0.300 | 44.02 | 5.0 |
| 14.6 | 2.03 | 2.06 | 2.01 | 0.02 | 0.00 | 0.04 | 0.93 | 0.92 | 0.86 | -0.02 | -0.05 | -0.02 | 1.460 | 0.310 | 45.84 | 5.0 |
| 14.7 | 2.05 | 2.05 | 2.00 | 0.00 | -0.02 | 0.10 | 0.92 | 0.92 | 0.95 | 0.00 | 0.00 | 0.02 | 1.461 | 0.318 | 47.35 | 5.1 |
| 14.8 | 2.00 | 2.02 | 1.92 | 0.00 | 0.00 | 0.05 | 1.01 | 0.93 | 0.99 | 0.00 | -0.07 | 0.08 | 1.446 | 0.338 | 50.65 | 5.1 |
| 14.9 | 2.03 | 2.04 | 1.86 | -0.04 | 0.03 | 0.04 | 0.98 | 0.93 | 0.98 | 0.01 | 0.01 | 0.06 | 1.444 | 0.333 | 50.36 | 5.1 |
| 15.0 | 2.00 | 2.05 | 1.86 | 0.02 | 0.02 | -0.01 | 1.04 | 0.97 | 0.93 | -0.05 | -0.01 | 0.11 | 1.444 | 0.340 | 51.70 | 5.1 |
| 15.1 | 1.94 | 1.96 | 1.79 | 0.03 | 0.04 | -0.03 | 1.13 | 1.00 | 0.92 | 0.01 | 0.00 | 0.10 | 1.423 | 0.356 | 54.56 | 5.1 |
| 15.2 | 1.95 | 2.01 | 1.85 | -0.01 | 0.02 | -0.03 | 1.14 | 0.99 | 0.86 | 0.00 | 0.03 | 0.05 | 1.435 | 0.348 | 53.67 | 5.1 |
| 15.3 | 1.87 | 2.09 | 1.93 | -0.02 | 0.00 | -0.07 | 1.06 | 1.02 | 0.89 | -0.04 | 0.01 | 0.04 | 1.443 | 0.344 | 53.27 | 5.2 |
| 15.4 | 1.88 | 2.02 | 1.91 | 0.01 | -0.01 | -0.01 | 1.13 | 1.00 | 0.92 | -0.06 | 0.03 | 0.01 | 1.436 | 0.354 | 55.21 | 5.2 |
| 15.5 | 1.75 | 2.08 | 1.92 | 0.01 | 0.00 | -0.03 | 1.14 | 1.05 | 0.94 | -0.01 | 0.03 | 0.05 | 1.432 | 0.365 | 57.30 | 5.3 |
| 15.6 | 1.72 | 1.97 | 1.86 | -0.01 | -0.03 | -0.06 | 1.14 | 1.16 | 0.98 | -0.06 | 0.05 | 0.04 | 1.414 | 0.387 | 61.18 | 5.4 |
| 15.7 | 1.84 | 1.94 | 1.99 | 0.03 | -0.04 | -0.06 | 0.94 | 1.12 | 0.90 | -0.04 | -0.01 | 0.01 | 1.428 | 0.346 | 55.00 | 5.1 |
| 15.8 | 1.78 | 1.95 | 2.06 | 0.04 | -0.06 | -0.04 | 1.15 | 1.15 | 0.96 | -0.04 | 0.00 | 0.00 | 1.439 | 0.378 | 60.49 | 5.6 |
| 15.9 | 1.81 | 1.87 | 1.92 | 0.08 | -0.04 | -0.09 | 1.14 | 1.05 | 0.98 | -0.02 | -0.04 | 0.00 | 1.416 | 0.374 | 60.19 | 5.3 |
| 16.0 | 1.73 | 1.95 | 1.99 | 0.05 | -0.01 | -0.06 | 1.12 | 1.13 | 1.02 | 0.03 | -0.03 | -0.04 | 1.426 | 0.381 | 61.82 | 5.4 |
| 16.1 | 1.70 | 1.95 | 2.05 | 0.02 | 0.02 | -0.06 | 1.22 | 1.21 | 1.08 | 0.03 | -0.05 | -0.04 | 1.437 | 0.406 | 66.27 | 5.9 |
| 16.2 | 1.72 | 1.89 | 2.08 | 0.01 | -0.01 | 0.01 | 1.13 | 1.24 | 1.09 | -0.01 | -0.01 | -0.05 | 1.434 | 0.402 | 65.99 | 5.8 |
| 16.3 | 1.68 | 1.82 | 2.01 | 0.07 | 0.00 | -0.01 | 1.07 | 1.15 | 1.16 | -0.01 | -0.04 | -0.03 | 1.413 | 0.398 | 65.82 | 5.5 |
| 16.4 | 1.78 | 1.91 | 1.94 | 0.09 | 0.01 | 0.00 | 1.05 | 1.22 | 1.23 | 0.09 | 0.00 | -0.08 | 1.428 | 0.409 | 67.91 | 5.8 |
| 16.5 | 1.73 | 1.91 | 1.98 | -0.01 | 0.01 | 0.04 | 1.21 | 1.28 | 1.24 | 0.05 | -0.04 | -0.04 | 1.436 | 0.433 | 72.40 | 6.2 |
| 16.6 | 1.69 | 1.92 | 1.95 | -0.02 | 0.04 | 0.04 | 1.15 | 1.35 | 1.29 | 0.07 | 0.00 | -0.03 | 1.431 | 0.441 | 74.13 | 6.2 |
| 16.7 | 1.64 | 1.74 | 1.84 | 0.01 | 0.01 | 0.06 | 1.13 | 1.39 | 1.36 | 0.03 | 0.02 | -0.02 | 1.399 | 0.463 | 78.33 | 6.3 |
| 16.8 | 1.62 | 1.65 | 1.78 | -0.03 | 0.01 | 0.02 | 1.12 | 1.34 | 1.38 | 0.01 | 0.03 | 0.02 | 1.378 | 0.465 | 79.12 | 6.1 |
| 16.9 | 1.69 | 1.66 | 1.78 | 0.00 | -0.02 | 0.09 | 1.08 | 1.35 | 1.42 | 0.04 | 0.02 | -0.03 | 1.386 | 0.464 | 79.45 | 6.2 |
| 17.0 | 1.77 | 1.64 | 1.70 | -0.02 | -0.01 | 0.10 | 1.11 | 1.23 | 1.36 | 0.01 | -0.01 | 0.04 | 1.379 | 0.447 | 77.04 | 5.9 |
| 17.1 | 1.69 | 1.68 | 1.69 | -0.02 | -0.03 | 0.10 | 1.18 | 1.29 | 1.45 | 0.00 | -0.01 | 0.10 | 1.382 | 0.473 | 82.02 | 6.3 |
| 17.2 | 1.65 | 1.70 | 1.66 | 0.00 | 0.01 | 0.01 | 1.11 | 1.29 | 1.40 | 0.03 | -0.05 | 0.10 | 1.373 | 0.461 | 80.45 | 6.0 |
| 17.3 | 1.72 | 1.71 | 1.58 | -0.04 | -0.01 | 0.02 | 1.13 | 1.33 | 1.36 | 0.05 | -0.06 | 0.05 | 1.373 | 0.464 | 81.39 | 6.1 |
| 17.5 | 1.72 | 1.63 | 1.53 | -0.05 | -0.01 | -0.01 | 1.15 | 1.32 | 1.34 | -0.02 | 0.00 | 0.04 | 1.358 | 0.467 | 82.89 | 6.0 |
| 18.0 | 1.63 | 1.58 | 1.51 | -0.02 | 0.01 | -0.03 | 1.24 | 1.35 | 1.33 | -0.04 | -0.04 | 0.04 | 1.345 | 0.486 | 88.62 | 6.2 |
| 18.5 | 1.77 | 1.44 | 1.53 | -0.03 | 0.00 | -0.01 | 1.41 | 1.36 | 1.29 | -0.04 | 0.02 | 0.01 | 1.353 | 0.500 | 93.79 | 6.5 |
| 19.0 | 1.45 | 1.35 | 1.51 | 0.03 | 0.01 | -0.03 | 1.76 | 1.30 | 1.43 | -0.10 | -0.02 | 0.00 | 1.325 | 0.564 | 108.70 | 7.4 |
| 19.5 | 1.11 | 1.32 | 1.32 | 0.00 | 0.02 | -0.04 | 1.72 | 1.43 | 1.49 | 0.02 | -0.02 | 0.04 | 1.273 | 0.608 | 120.16 | 8.1 |
| 20.0 | 0.94 | 1.21 | 1.16 | 0.04 | 0.05 | -0.02 | 1.58 | 1.42 | 1.62 | -0.03 | -0.04 | -0.02 | 1.224 | 0.630 | 127.70 | 8.4 |
| 20.5 | 0.91 | 1.04 | 0.97 | 0.06 | 0.01 | 0.00 | 1.41 | 1.43 | 1.49 | -0.01 | -0.01 | 0.02 | 1.165 | 0.620 | 128.79 | 8.1 |
| 21.0 | 0.85 | 0.97 | 0.85 | -0.01 | -0.04 | -0.02 | 1.34 | 1.36 | 1.45 | 0.04 | 0.01 | 0.00 | 1.126 | 0.615 | 130.90 | 8.1 |
| 21.5 | 0.74 | 0.94 | 0.70 | -0.02 | -0.04 | -0.10 | 1.32 | 1.34 | 1.39 | 0.02 | 0.02 | 0.03 | 1.087 | 0.622 | 135.52 | 8.4 |
| 22.0 | 0.77 | 0.85 | 0.69 | 0.00 | -0.01 | -0.07 | 1.35 | 1.33 | 1.31 | 0.07 | 0.01 | -0.05 | 1.074 | 0.620 | 138.22 | 8.3 |
| 22.5 | 0.61 | 0.79 | 0.67 | -0.02 | -0.01 | -0.05 | 1.31 | 1.28 | 1.25 | 0.01 | -0.01 | -0.06 | 1.035 | 0.619 | 141.17 | 8.5 |
| 23.0 | 0.54 | 0.73 | 0.66 | -0.01 | 0.03 | -0.05 | 1.18 | 1.30 | 1.19 | 0.03 | -0.02 | -0.05 | 1.005 | 0.607 | 141.52 | 8.5 |
| 23.5 | 0.40 | 0.53 | 0.55 | -0.01 | 0.00 | -0.03 | 1.07 | 1.23 | 1.17 | 0.01 | -0.01 | -0.10 | 0.936 | 0.618 | 147.24 | 9.4 |
| 24.0 | 0.40 | 0.44 | 0.45 | 0.03 | -0.03 | -0.02 | 0.94 | 1.12 | 1.05 | 0.04 | 0.03 | -0.07 | 0.880 | 0.587 | 142.83 | 9.3 |
| 24.5 | 0.38 | 0.39 | 0.37 | -0.04 | 0.03 | 0.05 | 0.89 | 0.97 | 0.95 | 0.03 | -0.03 | -0.06 | 0.835 | 0.562 | 139.53 | 9.3 |
| 25.0 | 0.40 | 0.35 | 0.35 | -0.03 | 0.00 | 0.03 | 0.78 | 0.94 | 0.85 | 0.00 | 0.00 | -0.04 | 0.807 | 0.532 | 134.75 | 9.0 |

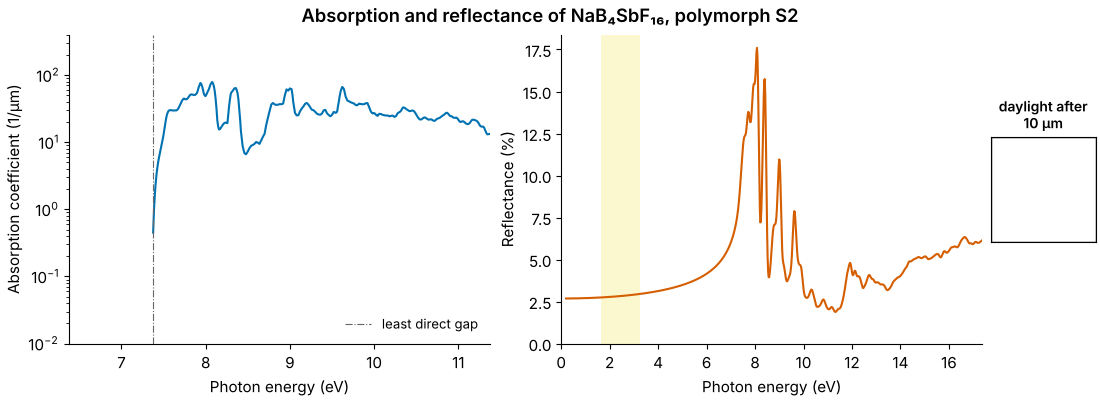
The absorption coefficient of the mean permittivity (left), and the reflectance face on as a mean over polarisations, smoothed by 0.05 eV (middle), moved up by 0.95 eV to HSE06's gap. Yellow marks the visible range. The square is the colour of daylight after 10 µm of the crystal, with no loss to reflection.

Daylight that has passed 10 µm of the crystal has the CIELAB coordinates L* 100, a* 0, b* 0, which is colourless. With no shift it has L* 100, a* 0, b* 0, which is colourless. Daylight and the eye are the CIE's standards, D65 and the observer of 1931.

These are the most prominent peaks of the mean ε₂ between bands below 17 eV, after smoothing by 0.1 eV. The shares are those of the transitions within 0.25 eV of each, by the shells on which they start and end.

| Energy (eV) | ε₂ | Largest shares |
| --- | --- | --- |
| 7.90 | 2.28 | F p → Sb p 44%, Sb s → Sb p 16% and F p → F p 11% |
| 8.94 | 1.39 | F p → Sb p 52% and F p → F p 16% |
| 9.64 | 1.17 | F p → Sb p 60% and F p → F p 18% |
| 12.24 | 0.72 | F p → Sb p 37%, F p → F p 19% and F p → F s 15% |

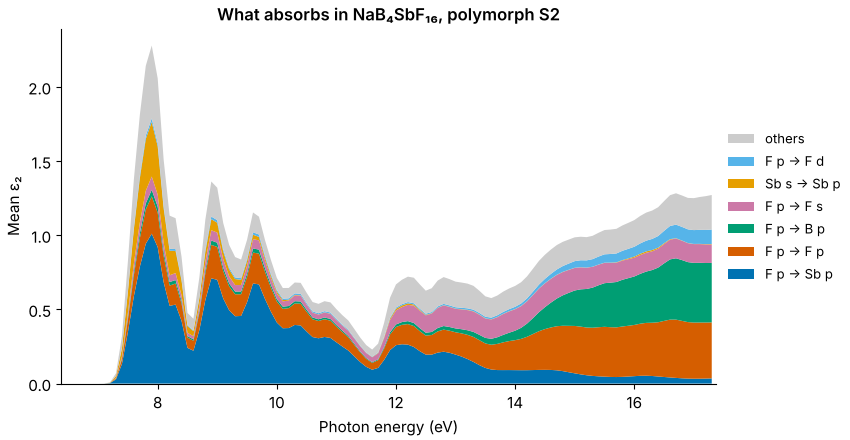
The mean ε₂, moved up by 0.95 eV to HSE06's gap, smoothed by 0.1 eV and split by the shells on which its transitions start and end. The shares are those at the coarser mesh's points, by the states' weights in the atoms' spheres.

#### Energy loss and films

A fast electron loses energy in proportion to −Im(1/ε), which peaks at a plasmon, where ε₁ passes through zero. A peak at which ε₁ stays far from zero comes from transitions between bands, and the main plasmon can lie above the range shown. Local fields, which are left out, move such peaks, and transitions above 30 eV count here only by their static part. The curve is highest near the end of its range, and isn't reliable there, since local fields can damp such a rise strongly and the calculated bands are running out.

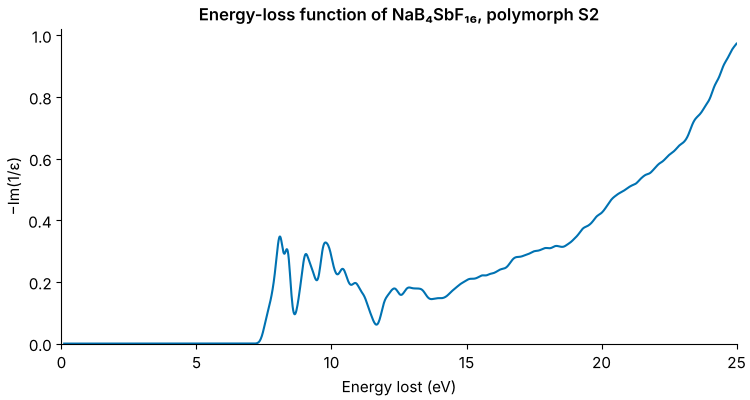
The loss function of the mean permittivity, as fast electrons would see it at small angles, moved up by 0.95 eV to HSE06's gap, smoothed by 0.1 eV.

| Peak (eV) | −Im(1/ε) | ε₁ there | ε₂ there |
| --- | --- | --- | --- |
| 8.08 | 0.35 | 0.57 | 2.40 |
| 9.78 | 0.33 | 1.43 | 0.90 |

A free-standing film of thickness d passes the share |(1 − r²) e^(iδ) / (1 − r² e^(2iδ))|² of the light, with r = (√ε − 1)/(√ε + 1) and δ = 2π √ε d/λ. The table gives it in %, for the mean permittivity.

| Wavelength (nm) | 50 nm | 200 nm | 1000 nm |
| --- | --- | --- | --- |
| 193 | 93.6 | 92.7 | 99.1 |
| 248 | 87.8 | 89.3 | 93.7 |
| 355 | 89.7 | 89.6 | 100.0 |
| 405 | 91.1 | 90.0 | 99.9 |
| 486 | 93.0 | 97.4 | 95.5 |
| 589 | 94.8 | 99.7 | 94.6 |
| 656 | 95.7 | 97.7 | 94.0 |
| 1064 | 98.2 | 89.8 | 91.0 |
| 1550 | 99.1 | 91.5 | 96.1 |
| 2500 | 99.7 | 95.5 | 98.6 |

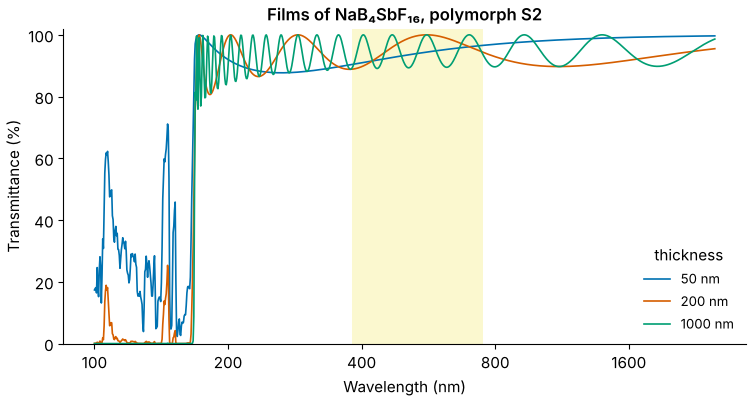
The transmittance of free-standing films of fine grains, with their interference fringes, moved up by 0.95 eV to HSE06's gap. Yellow marks the visible range.

#### Refractive index

Under the gap the principal indices are the roots of the tensor's eigenvalues, and the birefringence is the greatest less the least. The lattice's part, which lowers the index in the infrared, is left out.

| Wavelength (nm) | Least | Middle | Greatest | Mean | Birefringence |
| --- | --- | --- | --- | --- | --- |
| 193 | 1.505 | 1.567 | 1.578 | 1.550 | 0.073 |
| 248 | 1.439 | 1.467 | 1.471 | 1.459 | 0.033 |
| 355 | 1.406 | 1.424 | 1.427 | 1.419 | 0.021 |
| 405 | 1.400 | 1.417 | 1.420 | 1.412 | 0.020 |
| 486 | 1.394 | 1.410 | 1.412 | 1.405 | 0.018 |
| 589 | 1.390 | 1.405 | 1.407 | 1.401 | 0.018 |
| 656 | 1.388 | 1.403 | 1.405 | 1.399 | 0.017 |
| 1064 | 1.384 | 1.398 | 1.401 | 1.394 | 0.016 |
| 1550 | 1.383 | 1.397 | 1.399 | 1.393 | 0.016 |
| 2500 | 1.382 | 1.396 | 1.398 | 1.392 | 0.016 |
| 5000 | 1.382 | 1.395 | 1.398 | 1.392 | 0.016 |

The Abbe number is (n₅₈₉ − 1)/(n₄₈₆ − n₆₅₆) = 0.4008/0.00643 = 62. Infrared phonons and excitons, which are missing, would both lower it.

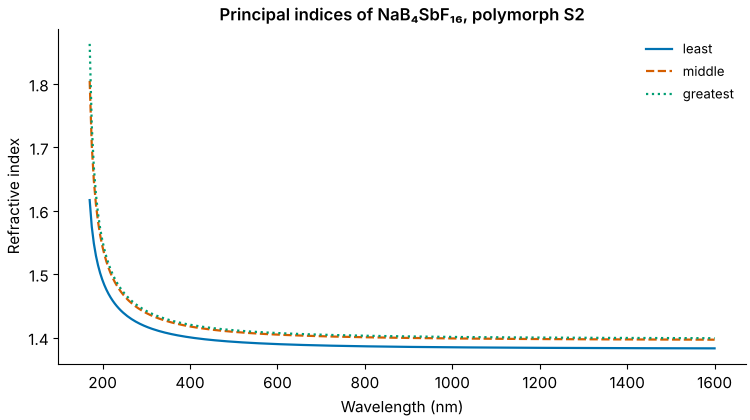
The three principal refractive indices where the crystal doesn't absorb by direct transitions, moved up by 0.95 eV to HSE06's gap. The lattice's part is left out.

Up to 5.53 eV the mean permittivity fits Sellmeier's form n² = 1.4940 + 0.4430 λ²/(λ² − 0.01860), with λ in µm, and misses by 2.8e-04 as a root mean square. From it come the group index, n − λ dn/dλ, and the dispersion of the group velocity, λ³/(2πc²) d²n/dλ². The lattice's part, which turns the dispersion negative in the infrared, is left out.

| Wavelength (nm) | Index | Group index | Dispersion (fs²/mm) |
| --- | --- | --- | --- |
| 248 | 1.459 | 1.648 | 381 |
| 355 | 1.419 | 1.482 | 145 |
| 405 | 1.412 | 1.457 | 113 |
| 486 | 1.405 | 1.435 | 84 |
| 589 | 1.401 | 1.420 | 63 |
| 656 | 1.399 | 1.414 | 55 |
| 1064 | 1.394 | 1.400 | 31 |
| 1550 | 1.393 | 1.395 | 21 |
| 2500 | 1.392 | 1.393 | 13 |

#### Excitons

The band structure's run gave the edges' curvatures along x, y and z, as inverse masses in units of the free electron's: 0.073, 0.504, 0.016 for holes and 0.656, 0.199, 0.010 for electrons. Their means are 0.198 and 0.288, so the reduced mass is μ = 1/(0.198 + 0.288) = 2.058. With the electronic permittivity ε = 1.94, the hydrogen model binds an exciton by 13.606 eV × μ/ε² = 7464 meV, at a radius of 0.529 Å × ε/μ = 0.5 Å. That radius is under 8 Å, the least at which the model is trusted here, so the number only says that the exciton is tightly bound.

#### Error bars

Each value was found again from the coarser mesh's spectrum, and with the gap raised by its own error bar. Its error bar is the root of the sum of the two changes' squares. That covers the sampling of the Brillouin zone alone. The last column has each value with r²SCAN+rVV10's own gap, and so shows how much it hangs on the functional. Neither covers excitons, local fields or the lattice's motion.

|  | Finer mesh | Coarser mesh | Gap raised by its error bar | ± | With no shift |
| --- | --- | --- | --- | --- | --- |
| Mean electronic permittivity after the shift | 1.937 | 1.936 | 1.937 | 0.001 | 2.003 |
| Least principal permittivity | 1.910 | 1.909 | 1.910 | 0.001 | 1.971 |
| Greatest principal permittivity | 1.953 | 1.954 | 1.953 | 0.000 | 2.023 |
| Mean index at 589 nm | 1.4008 | 1.4005 | 1.4008 | 0.0003 | 1.4276 |
| Birefringence at 589 nm without local fields | 0.0175 | 0.0178 | 0.0175 | 0.0003 | 0.0209 |
| Abbe number | 62.4 | 62.6 | 62.4 | 0.2 | 48.5 |
| Energy at which absorption first reaches 1 per µm (eV) | 7.386 | 7.427 | 7.387 | 0.041 | 6.440 |
| Absorption 0.5 eV above the least direct gap (1/µm) | 50.91 | 63.77 | 50.90 | 12.86 | 44.10 |
| Absorption 1 eV above the least direct gap (1/µm) | 55.39 | 39.94 | 55.44 | 15.45 | 50.30 |
| Reflectance at 589 nm (%) | 2.79 | 2.78 | 2.79 | 0.00 | 3.10 |

The error bar of HSE06's gaps is the 0.0002 eV between its two meshes, and covers the mesh alone.

#### Limits

The shift rests on HSE06. Another hybrid can give another gap, which the error bars don't cover.

The exciton's radius is too small for the hydrogen model, so its binding is only a rough size.

Local fields differ between the axes, so they can change the birefringence by far more than its error bar here. A self-consistent response to a field includes them, and this spectrum doesn't.



Further known sources of error: the limited number of empty bands.

## Carrier masses of NaB4SbF16 (S2)

The bands are VASP's, in r²SCAN, with a Hubbard U where the polymorph has one.

The values are those of state S2, which stands for the polymorph.

### The bands

The cell, in Å, is the one relaxed in r²SCAN+rVV10, with 44 atoms. Tensors below are in its Cartesian frame, directions in square brackets are the nearest short multiples of its vectors, within 8°, and k-points are fractions of its reciprocal vectors.

```
    6.4189    -0.0031    -0.0084
   -0.1668     8.5440    -0.0194
   -3.1181    -4.0467     9.5070
```

The density was found in r²SCAN without spin–orbit coupling, in VASP, with plane waves to 500 eV on a 4×4×3 mesh. rVV10, which serves the forces, is left out.

VASP printed these iterations, with the energy, its change and the residuals:

```
       N       E                     dE             d eps       ncg     rms          rms(c)
DAV:   1    -0.346195945810E+03   -0.34620E+03   -0.73642E+00 16100   0.188E+01    0.197E+00
DAV:   2    -0.346188268399E+03    0.76774E-02   -0.82342E-01 15420   0.632E+00    0.117E+00
DAV:   3    -0.346184592236E+03    0.36762E-02   -0.16928E-01 18370   0.242E+00    0.469E-01
DAV:   4    -0.346184876057E+03   -0.28382E-03   -0.18504E-02 18670   0.995E-01    0.212E-01
DAV:   5    -0.346183813756E+03    0.10623E-02   -0.32985E-03 17760   0.430E-01    0.722E-02
DAV:   6    -0.346183468240E+03    0.34552E-03   -0.91539E-04 15490   0.222E-01    0.363E-02
DAV:   7    -0.346183283786E+03    0.18445E-03   -0.69717E-05  7740   0.197E-01    0.192E-02
DAV:   8    -0.346183214803E+03    0.68983E-04   -0.47611E-04 11780   0.208E-01    0.185E-02
DAV:   9    -0.346183259633E+03   -0.44830E-04   -0.28970E-04  8950   0.164E-01    0.960E-03
DAV:  10    -0.346183272154E+03   -0.12521E-04   -0.45980E-05  6930   0.101E-01    0.412E-03
DAV:  11    -0.346183272569E+03   -0.41446E-06   -0.35566E-05  6880   0.903E-02
   1 F= -.34618327E+03 E0= -.34618327E+03  d E =-.842063E-27
```

Transport needs the bands' slopes within a few kT of each edge, which a uniform mesh smooths over where a valley is narrow. So the levels were found on an 8×6×6 mesh. No band bends sharply enough near an edge to need a finer spacing there. The mesh has 148 distinct k-points. 17 valence and 4 conduction bands come within 1.2 eV of the edges, and BoltzTraP2 fitted each by a Fourier series that reaches 105 Å in real space. The density, the levels and the fit took 1209 s on 60 CPUs (Intel Xeon).

These are the levels in eV that VASP returned at those k-points, beginning with the nearest to either edge. V1 is the highest valence level and C1 the lowest conduction level.

| k | V3 | V2 | V1 | C1 | C2 | C3 |
| --- | --- | --- | --- | --- | --- | --- |
| (0.5, 0, 0.5) | −2.6420 | −2.3699 | −2.0098 | 4.4364 | 4.5541 | 4.7837 |
| (0.5, 0, 0.333) | −2.6425 | −2.3697 | −2.0107 | 4.4370 | 4.5541 | 4.7847 |
| (0.5, 0, 0.167) | −2.6438 | −2.3693 | −2.0128 | 4.4379 | 4.5542 | 4.7867 |
| (0.5, 0, 0) | −2.6443 | −2.3690 | −2.0140 | 4.4384 | 4.5543 | 4.7876 |
| (0.375, 0, 0.5) | −2.6417 | −2.3782 | −2.0141 | 4.4723 | 4.5611 | 4.8095 |
| (0.375, 0, −0.333) | −2.6418 | −2.3851 | −2.0146 | 4.4716 | 4.5615 | 4.8102 |
| (0.375, 0, 0.333) | −2.6427 | −2.3737 | −2.0157 | 4.4738 | 4.5610 | 4.8110 |
| (0.375, 0, −0.167) | −2.6431 | −2.3877 | −2.0168 | 4.4722 | 4.5618 | 4.8122 |
| (0.375, 0, 0.167) | −2.6438 | −2.3759 | −2.0181 | 4.4744 | 4.5613 | 4.8131 |
| (0.375, 0, 0) | −2.6440 | −2.3830 | −2.0186 | 4.4736 | 4.5617 | 4.8136 |
| (0.5, 0.167, 0.5) | −2.6433 | −2.3629 | −2.0368 | 4.4454 | 4.5819 | 4.7825 |
| (0.5, 0.167, 0.333) | −2.6449 | −2.3618 | −2.0385 | 4.4457 | 4.5820 | 4.7825 |
| (0.5, 0.167, −0.333) | −2.6435 | −2.3629 | −2.0378 | 4.4462 | 4.5815 | 4.7842 |
| (0.5, 0.167, 0.167) | −2.6468 | −2.3608 | −2.0414 | 4.4467 | 4.5816 | 4.7843 |
| (0.5, 0.167, −0.167) | −2.6452 | −2.3615 | −2.0407 | 4.4472 | 4.5812 | 4.7860 |
| (0.5, 0.167, 0) | −2.6468 | −2.3606 | −2.0425 | 4.4474 | 4.5813 | 4.7861 |
| (0.25, 0, −0.333) | −2.6407 | −2.4155 | −2.0249 | 4.5457 | 4.5904 | 4.8759 |
| (0.25, 0, 0.5) | −2.6406 | −2.3994 | −2.0252 | 4.5463 | 4.5892 | 4.8742 |
| (0.25, 0, −0.167) | −2.6422 | −2.4274 | −2.0267 | 4.5453 | 4.5927 | 4.8786 |
| (0.25, 0, 0.333) | −2.6417 | −2.3947 | −2.0275 | 4.5463 | 4.5905 | 4.8756 |
| (0.25, 0, 0) | −2.6433 | −2.4226 | −2.0292 | 4.5452 | 4.5940 | 4.8800 |
| (0.25, 0, 0.167) | −2.6430 | −2.4061 | −2.0297 | 4.5457 | 4.5929 | 4.8787 |
| (0.5, 0.333, 0.5) | −2.6467 | −2.3389 | −2.1003 | 4.4564 | 4.6576 | 4.7743 |
| (0.5, 0.333, 0.333) | −2.6489 | −2.3384 | −2.1022 | 4.4565 | 4.6581 | 4.7732 |
| (0.5, 0.333, −0.333) | −2.6472 | −2.3375 | −2.1024 | 4.4572 | 4.6564 | 4.7766 |
| (0.5, 0.333, 0.167) | −2.6519 | −2.3368 | −2.1063 | 4.4574 | 4.6573 | 4.7745 |
| (0.5, 0.333, −0.167) | −2.6500 | −2.3356 | −2.1065 | 4.4580 | 4.6558 | 4.7778 |
| (0.5, 0.333, 0) | −2.6523 | −2.3353 | −2.1083 | 4.4581 | 4.6562 | 4.7767 |
| (0.5, 0.5, 0.5) | −2.6486 | −2.3169 | −2.1414 | 4.4600 | 4.7230 | 4.7507 |
| (0.5, 0.5, 0.333) | −2.6504 | −2.3162 | −2.1437 | 4.4603 | 4.7226 | 4.7510 |
| (0.5, 0.5, 0.167) | −2.6538 | −2.3147 | −2.1483 | 4.4609 | 4.7216 | 4.7518 |
| (0.375, 0.167, 0.5) | −2.6432 | −2.3765 | −2.0345 | 4.4733 | 4.6038 | 4.8005 |
| (0.5, 0.5, 0) | −2.6556 | −2.3140 | −2.1504 | 4.4613 | 4.7209 | 4.7524 |
| (0.375, 0.167, −0.333) | −2.6422 | −2.3826 | −2.0352 | 4.4729 | 4.6042 | 4.8020 |
| (0.125, 0, −0.333) | −2.6391 | −2.4439 | −2.0358 | 4.5717 | 4.6671 | 4.9382 |
| (0.125, 0, −0.167) | −2.6412 | −2.4703 | −2.0364 | 4.5724 | 4.6715 | 4.9487 |
| (0.125, 0, 0.5) | −2.6389 | −2.4217 | −2.0369 | 4.5702 | 4.6652 | 4.9280 |
| (0.375, 0.167, 0.333) | −2.6444 | −2.3702 | −2.0371 | 4.4747 | 4.6035 | 4.8010 |
| (0.125, 0, 0) | −2.6427 | −2.4737 | −2.0383 | 4.5719 | 4.6741 | 4.9509 |
| (0.375, 0.167, −0.167) | −2.6426 | −2.3822 | −2.0385 | 4.4740 | 4.6043 | 4.8040 |
| (0.125, 0, 0.333) | −2.6399 | −2.4247 | −2.0387 | 4.5696 | 4.6681 | 4.9300 |
| (0.125, 0, 0.167) | −2.6416 | −2.4503 | −2.0395 | 4.5706 | 4.6727 | 4.9426 |
| (0.375, 0.167, 0.167) | −2.6448 | −2.3697 | −2.0403 | 4.4758 | 4.6037 | 4.8031 |
| (0.375, 0.167, 0) | −2.6438 | −2.3755 | −2.0412 | 4.4755 | 4.6041 | 4.8046 |
| (0, 0, 0) | −2.6425 | −2.4997 | −2.0415 | 4.5779 | 4.7134 | 4.9829 |
| (0, 0, 0.167) | −2.6408 | −2.4818 | −2.0417 | 4.5771 | 4.7110 | 4.9710 |
| (0, 0, 0.333) | −2.6387 | −2.4475 | −2.0419 | 4.5750 | 4.7053 | 4.9475 |
| (0, 0, 0.5) | −2.6380 | −2.4311 | −2.0419 | 4.5738 | 4.7023 | 4.9363 |
| (0.25, 0.167, −0.333) | −2.6418 | −2.4142 | −2.0444 | 4.5559 | 4.6208 | 4.8731 |
| (0.25, 0.167, 0.5) | −2.6421 | −2.3988 | −2.0448 | 4.5567 | 4.6185 | 4.8711 |
| (0.25, 0.167, −0.167) | −2.6415 | −2.4203 | −2.0477 | 4.5564 | 4.6228 | 4.8753 |
| (0.25, 0.167, 0.333) | −2.6420 | −2.3892 | −2.0483 | 4.5581 | 4.6181 | 4.8712 |
| (0.375, −0.167, 0.5) | −2.6433 | −2.3636 | −2.0507 | 4.4932 | 4.5714 | 4.8154 |
| (0.25, 0.167, 0) | −2.6414 | −2.4101 | −2.0516 | 4.5577 | 4.6227 | 4.8756 |
| (0.25, 0.167, 0.167) | −2.6418 | −2.3948 | −2.0518 | 4.5586 | 4.6203 | 4.8736 |
| (0.375, −0.167, −0.333) | −2.6439 | −2.3689 | −2.0518 | 4.4922 | 4.5718 | 4.8151 |
| (0.375, −0.167, 0.333) | −2.6450 | −2.3609 | −2.0521 | 4.4949 | 4.5704 | 4.8174 |
| (0.375, −0.167, −0.167) | −2.6463 | −2.3719 | −2.0541 | 4.4928 | 4.5713 | 4.8168 |
| (0.375, −0.167, 0.167) | −2.6473 | −2.3637 | −2.0548 | 4.4954 | 4.5699 | 4.8190 |
| (0.375, −0.167, 0) | −2.6481 | −2.3694 | −2.0556 | 4.4944 | 4.5703 | 4.8187 |
| (0.375, 0.333, 0.5) | −2.6466 | −2.3529 | −2.0980 | 4.4851 | 4.6897 | 4.7802 |
| (0.375, 0.333, −0.333) | −2.6448 | −2.3556 | −2.1000 | 4.4853 | 4.6900 | 4.7820 |
| (0.375, 0.333, 0.333) | −2.6489 | −2.3476 | −2.1010 | 4.4862 | 4.6892 | 4.7801 |
| (0.375, 0.333, −0.167) | −2.6454 | −2.3529 | −2.1051 | 4.4864 | 4.6898 | 4.7835 |
| (0.375, 0.333, 0.167) | −2.6494 | −2.3452 | −2.1059 | 4.4873 | 4.6888 | 4.7816 |
| (0.375, 0.333, 0) | −2.6477 | −2.3478 | −2.1081 | 4.4874 | 4.6893 | 4.7832 |
| (0.125, 0.167, −0.333) | −2.6413 | −2.4416 | −2.0608 | 4.6050 | 4.6702 | 4.9472 |
| (0.125, 0.167, 0.5) | −2.6401 | −2.4171 | −2.0626 | 4.6035 | 4.6675 | 4.9360 |
| (0.125, 0.167, −0.167) | −2.6420 | −2.4599 | −2.0629 | 4.6064 | 4.6741 | 4.9544 |
| (0.125, 0.167, 0.333) | −2.6394 | −2.4104 | −2.0664 | 4.6036 | 4.6687 | 4.9322 |
| (0.125, 0.167, 0) | −2.6409 | −2.4525 | −2.0668 | 4.6067 | 4.6755 | 4.9519 |
| (0.125, 0.167, 0.167) | −2.6395 | −2.4274 | −2.0686 | 4.6054 | 4.6729 | 4.9407 |
| (0.25, −0.167, 0.5) | −2.6427 | −2.3783 | −2.0693 | 4.5741 | 4.5966 | 4.8767 |
| (0.375, 0.5, −0.333) | −2.6471 | −2.3211 | −2.1552 | 4.4960 | 4.7261 | 4.7807 |
| (0.375, 0.5, 0.5) | −2.6488 | −2.3195 | −2.1525 | 4.4961 | 4.7237 | 4.7821 |
| (0.25, −0.167, −0.333) | −2.6418 | −2.3902 | −2.0695 | 4.5758 | 4.5955 | 4.8771 |
| (0.375, 0.5, −0.167) | −2.6488 | −2.3199 | −2.1605 | 4.4967 | 4.7252 | 4.7818 |
| (0.375, 0.5, 0.333) | −2.6520 | −2.3166 | −2.1553 | 4.4968 | 4.7204 | 4.7846 |
| (0.375, 0.5, 0) | −2.6522 | −2.3172 | −2.1630 | 4.4974 | 4.7218 | 4.7844 |
| (0.25, −0.167, 0.333) | −2.6450 | −2.3785 | −2.0708 | 4.5735 | 4.5980 | 4.8791 |
| (0.375, 0.5, 0.167) | −2.6538 | −2.3155 | −2.1604 | 4.4975 | 4.7194 | 4.7858 |
| (0.25, −0.167, −0.167) | −2.6438 | −2.4030 | −2.0709 | 4.5766 | 4.5956 | 4.8794 |
| (0.25, −0.167, 0) | −2.6465 | −2.4036 | −2.0723 | 4.5758 | 4.5970 | 4.8815 |
| (0.25, −0.167, 0.167) | −2.6469 | −2.3910 | −2.0723 | 4.5743 | 4.5982 | 4.8816 |
| (0.375, −0.333, −0.333) | −2.6464 | −2.3373 | −2.1222 | 4.5010 | 4.6441 | 4.8136 |
| (0.375, −0.333, −0.167) | −2.6494 | −2.3392 | −2.1258 | 4.5014 | 4.6430 | 4.8148 |
| (0.375, −0.333, 0.5) | −2.6468 | −2.3334 | −2.1207 | 4.5017 | 4.6431 | 4.8147 |
| (0.375, −0.333, 0) | −2.6523 | −2.3370 | −2.1275 | 4.5026 | 4.6410 | 4.8170 |
| (0.375, −0.333, 0.333) | −2.6496 | −2.3308 | −2.1228 | 4.5028 | 4.6411 | 4.8170 |
| (0, 0.167, −0.333) | −2.6409 | −2.4412 | −2.0763 | 4.5994 | 4.7212 | 4.9558 |
| (0, 0.167, −0.167) | −2.6422 | −2.4700 | −2.0764 | 4.6024 | 4.7252 | 4.9741 |
| (0.375, −0.333, 0.167) | −2.6525 | −2.3327 | −2.1263 | 4.5033 | 4.6401 | 4.8182 |
| (0, 0.167, 0.5) | −2.6397 | −2.4178 | −2.0783 | 4.5980 | 4.7173 | 4.9398 |
| (0, 0.167, 0) | −2.6415 | −2.4741 | −2.0785 | 4.6044 | 4.7258 | 4.9758 |
| (0, 0.167, 0.333) | −2.6386 | −2.4217 | −2.0802 | 4.6001 | 4.7180 | 4.9413 |
| (0, 0.167, 0.167) | −2.6392 | −2.4493 | −2.0805 | 4.6034 | 4.7224 | 4.9590 |
| (0.125, −0.167, 0) | −2.6434 | −2.4507 | −2.0811 | 4.5917 | 4.6946 | 4.9448 |
| (0.125, −0.167, 0.167) | −2.6444 | −2.4369 | −2.0811 | 4.5892 | 4.6950 | 4.9413 |
| (0.125, −0.167, 0.333) | −2.6431 | −2.4117 | −2.0812 | 4.5872 | 4.6922 | 4.9311 |
| (0.125, −0.167, 0.5) | −2.6410 | −2.4007 | −2.0812 | 4.5877 | 4.6889 | 4.9247 |
| (0.125, −0.167, −0.333) | −2.6396 | −2.4138 | −2.0812 | 4.5906 | 4.6885 | 4.9298 |
| (0.125, −0.167, −0.167) | −2.6407 | −2.4386 | −2.0813 | 4.5925 | 4.6915 | 4.9398 |
| (0.25, 0.333, 0.5) | −2.6458 | −2.3714 | −2.1137 | 4.5698 | 4.6947 | 4.8602 |
| (0.25, 0.333, −0.333) | −2.6442 | −2.3812 | −2.1145 | 4.5700 | 4.6977 | 4.8609 |
| (0.25, 0.333, 0.333) | −2.6461 | −2.3620 | −2.1187 | 4.5711 | 4.6931 | 4.8603 |
| (0.25, 0.333, −0.167) | −2.6423 | −2.3812 | −2.1202 | 4.5713 | 4.6993 | 4.8617 |
| (0.25, 0.333, 0.167) | −2.6443 | −2.3621 | −2.1243 | 4.5725 | 4.6945 | 4.8611 |
| (0.25, 0.333, 0) | −2.6425 | −2.3714 | −2.1253 | 4.5725 | 4.6978 | 4.8618 |
| (0.125, 0.333, −0.333) | −2.6439 | −2.4013 | −2.1391 | 4.6387 | 4.7222 | 4.9415 |
| (0.125, 0.333, 0.5) | −2.6439 | −2.3834 | −2.1410 | 4.6363 | 4.7196 | 4.9352 |
| (0.125, 0.333, −0.167) | −2.6422 | −2.4089 | −2.1437 | 4.6420 | 4.7241 | 4.9439 |
| (0.125, 0.333, 0.333) | −2.6425 | −2.3735 | −2.1473 | 4.6371 | 4.7187 | 4.9310 |
| (0.125, 0.333, 0) | −2.6404 | −2.3980 | −2.1503 | 4.6433 | 4.7233 | 4.9399 |
| (0.25, −0.333, 0.5) | −2.6465 | −2.3384 | −2.1507 | 4.5840 | 4.6682 | 4.8771 |
| (0.25, −0.333, −0.333) | −2.6440 | −2.3457 | −2.1515 | 4.5847 | 4.6690 | 4.8764 |
| (0.125, 0.333, 0.167) | −2.6406 | −2.3805 | −2.1521 | 4.6409 | 4.7205 | 4.9334 |
| (0.25, −0.333, 0.333) | −2.6495 | −2.3395 | −2.1523 | 4.5851 | 4.6661 | 4.8801 |
| (0.25, 0.5, 0.5) | −2.6482 | −2.3259 | −2.1818 | 4.5799 | 4.7316 | 4.8597 |
| (0.25, 0.5, −0.333) | −2.6450 | −2.3309 | −2.1838 | 4.5803 | 4.7353 | 4.8579 |
| (0.25, −0.333, −0.167) | −2.6444 | −2.3546 | −2.1538 | 4.5863 | 4.6676 | 4.8783 |
| (0.25, 0.5, 0.333) | −2.6501 | −2.3215 | −2.1864 | 4.5808 | 4.7278 | 4.8628 |
| (0.25, −0.333, 0.167) | −2.6501 | −2.3488 | −2.1542 | 4.5867 | 4.6647 | 4.8820 |
| (0.25, −0.333, 0) | −2.6477 | −2.3566 | −2.1548 | 4.5873 | 4.6655 | 4.8808 |
| (0.25, 0.5, −0.167) | −2.6436 | −2.3316 | −2.1907 | 4.5816 | 4.7352 | 4.8591 |
| (0.25, 0.5, 0.167) | −2.6488 | −2.3226 | −2.1926 | 4.5821 | 4.7276 | 4.8639 |
| (0.25, 0.5, 0) | −2.6456 | −2.3275 | −2.1948 | 4.5825 | 4.7312 | 4.8621 |
| (0, 0.333, −0.333) | −2.6436 | −2.3965 | −2.1622 | 4.6397 | 4.7678 | 4.9502 |
| (0, 0.333, −0.167) | −2.6425 | −2.4132 | −2.1637 | 4.6445 | 4.7688 | 4.9592 |
| (0, 0.333, 0.5) | −2.6430 | −2.3766 | −2.1658 | 4.6371 | 4.7657 | 4.9391 |
| (0, 0.333, 0) | −2.6405 | −2.4090 | −2.1691 | 4.6474 | 4.7677 | 4.9566 |
| (0.125, −0.333, 0.333) | −2.6461 | −2.3668 | −2.1694 | 4.6241 | 4.7403 | 4.9305 |
| (0.125, −0.333, 0.167) | −2.6453 | −2.3842 | −2.1695 | 4.6277 | 4.7399 | 4.9375 |
| (0, 0.333, 0.333) | −2.6411 | −2.3732 | −2.1708 | 4.6396 | 4.7646 | 4.9368 |
| (0.125, −0.333, 0.5) | −2.6448 | −2.3556 | −2.1710 | 4.6234 | 4.7395 | 4.9238 |
| (0.125, −0.333, 0) | −2.6425 | −2.3895 | −2.1715 | 4.6311 | 4.7389 | 4.9381 |
| (0, 0.333, 0.167) | −2.6397 | −2.3889 | −2.1726 | 4.6450 | 4.7656 | 4.9452 |
| (0.125, −0.333, −0.333) | −2.6419 | −2.3610 | −2.1727 | 4.6267 | 4.7386 | 4.9249 |
| (0.125, −0.333, −0.167) | −2.6408 | −2.3775 | −2.1733 | 4.6307 | 4.7382 | 4.9324 |
| (0.125, 0.5, 0.5) | −2.6463 | −2.3313 | −2.2166 | 4.6400 | 4.7705 | 4.9226 |
| (0.125, 0.5, 0.333) | −2.6460 | −2.3291 | −2.2217 | 4.6409 | 4.7685 | 4.9255 |
| (0.125, 0.5, −0.333) | −2.6444 | −2.3397 | −2.2166 | 4.6425 | 4.7725 | 4.9229 |
| (0.125, 0.5, 0.167) | −2.6436 | −2.3354 | −2.2267 | 4.6447 | 4.7683 | 4.9286 |
| (0.125, 0.5, −0.167) | −2.6418 | −2.3447 | −2.2229 | 4.6463 | 4.7724 | 4.9259 |
| (0.125, 0.5, 0) | −2.6414 | −2.3424 | −2.2281 | 4.6476 | 4.7702 | 4.9287 |
| (0, 0.5, 0.5) | −2.6449 | −2.3321 | −2.2338 | 4.6517 | 4.8039 | 4.9302 |
| (0, 0.5, 0.333) | −2.6438 | −2.3376 | −2.2348 | 4.6541 | 4.8037 | 4.9328 |
| (0, 0.5, 0.167) | −2.6415 | −2.3467 | −2.2390 | 4.6594 | 4.8030 | 4.9379 |
| (0, 0.5, 0) | −2.6402 | −2.3501 | −2.2419 | 4.6624 | 4.8027 | 4.9403 |

BoltzTraP2 returned −2.0098 eV for the valence band's top and 4.4365 eV for the conduction band's bottom. Their difference is a gap of 6.446 eV, against 6.425 eV in the run that relaxed the cell, which had rVV10 and other settings. A semilocal gap is too narrow, and a hybrid functional widens it by mixing in exact exchange. In separate runs in our DFT code, the dielectric-dependent hybrid of r²SCAN made this state's gap 4.097 eV wider than r²SCAN did, so for transport the two sides were moved that much further apart. That matters only for carriers that heat excites across it, and leaves the masses as they are.

A series can swing between its points, so 24 further k-points beside the edges were calculated and kept out of the fit:

| k | V1 calculated | V1 fitted | C1 calculated | C1 fitted |
| --- | --- | --- | --- | --- |
| (0.384, −0.005, −0.493) | −2.0137 | −2.0137 | 4.4680 | 4.4678 |
| (0.381, 0.026, 0.481) | −2.0132 | −2.0133 | 4.4677 | 4.4673 |
| (0.351, 0.016, −0.453) | −2.0150 | −2.0151 | 4.4844 | 4.4850 |
| (0.331, 0.068, 0.462) | −2.0186 | −2.0190 | 4.4958 | 4.4968 |
| (−0.491, −0.005, 0.007) | −2.0140 | −2.0140 | 4.4385 | 4.4386 |
| (−0.493, 0.026, −0.019) | −2.0148 | −2.0148 | 4.4388 | 4.4389 |
| (0.476, 0.016, 0.047) | −2.0142 | −2.0143 | 4.4397 | 4.4396 |
| (0.456, 0.068, −0.038) | −2.0183 | −2.0183 | 4.4432 | 4.4427 |
| (−0.491, −0.005, 0.174) | −2.0127 | −2.0127 | 4.4379 | 4.4379 |
| (−0.493, 0.026, 0.148) | −2.0139 | −2.0139 | 4.4384 | 4.4384 |
| (0.476, 0.016, 0.214) | −2.0126 | −2.0127 | 4.4392 | 4.4391 |
| (0.456, 0.068, 0.129) | −2.0179 | −2.0181 | 4.4433 | 4.4428 |
| (−0.491, −0.005, 0.341) | −2.0106 | −2.0106 | 4.4370 | 4.4370 |
| (−0.493, 0.026, 0.315) | −2.0118 | −2.0118 | 4.4374 | 4.4375 |
| (0.476, 0.016, 0.381) | −2.0106 | −2.0107 | 4.4382 | 4.4381 |
| (0.456, 0.068, 0.295) | −2.0156 | −2.0159 | 4.4425 | 4.4420 |
| (−0.491, −0.005, −0.493) | −2.0098 | −2.0098 | 4.4366 | 4.4366 |
| (−0.493, 0.026, 0.481) | −2.0106 | −2.0106 | 4.4369 | 4.4369 |
| (0.476, 0.016, −0.453) | −2.0101 | −2.0101 | 4.4377 | 4.4375 |
| (0.456, 0.068, 0.462) | −2.0139 | −2.0140 | 4.4415 | 4.4410 |
| (−0.491, 0.162, 0.341) | −2.0375 | −2.0375 | 4.4461 | 4.4461 |
| (−0.493, 0.193, 0.315) | −2.0478 | −2.0478 | 4.4484 | 4.4484 |
| (0.476, 0.183, 0.381) | −2.0415 | −2.0414 | 4.4464 | 4.4463 |
| (0.456, 0.235, 0.295) | −2.0606 | −2.0603 | 4.4526 | 4.4524 |

Over all the bands, weighted by how near each level is to its edge, the root mean square miss is 0.3 meV. The series doesn't overshoot the calculated edges.

### Valleys and band edges

A valley is a minimum of a band's distance from the gap. Minima with a barrier of under 15 meV between them count as one valley, which is placed at a point of symmetry if it holds one, and its depth is that of its lowest point. These lie within 0.3 eV of their edge. Copies are those that symmetry makes, less any that are joined in that way, and more copies or bands hold more carriers at the same energy.

| Carriers | k | Depth (eV) | Copies | Bands |
| --- | --- | --- | --- | --- |
| holes | (0.5, 0, 0.5) | 0.000 | 1 | 1 |
| electrons | (0.5, 0, 0.5) | 0.000 | 1 | 1 |
| electrons | (0.5, 0, 0.5) | 0.118 | 1 | 1 |

The highest valence band is 0.23 eV wide among the calculated points, and the lowest conduction band 0.23 eV.

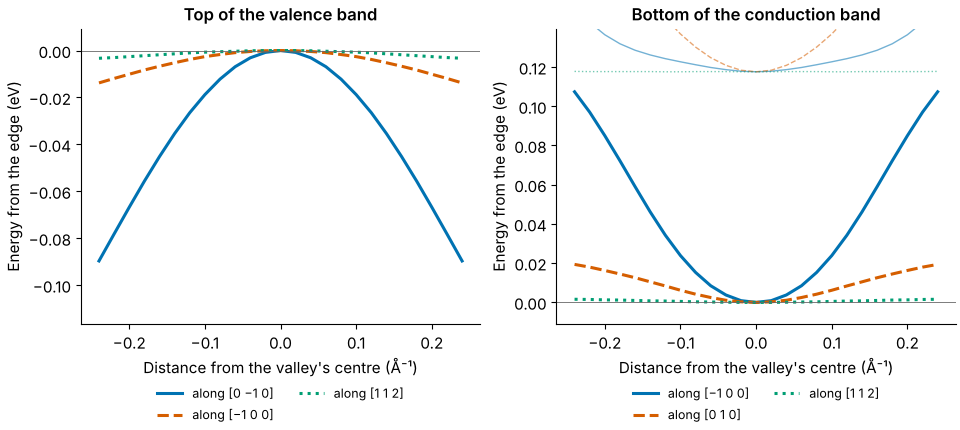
The interpolated bands of NaB4SbF16 (S2) near each edge, in r²SCAN, along the three principal axes of that side's conductivity. Thick lines are the band at the edge, and thin ones any of the next three that come into view. The two panels have their own scales.

The band at the holes' edge, in eV from that edge, through k = (0.5, 0, 0.5):

| Distance (Å⁻¹) | Along [0 −1 0] | Along [−1 0 0] | Along [1 1 2] |
| --- | --- | --- | --- |
| −0.24 | −0.0897 | −0.0138 | −0.0033 |
| −0.22 | −0.0782 | −0.0119 | −0.0030 |
| −0.20 | −0.0668 | −0.0101 | −0.0026 |
| −0.18 | −0.0557 | −0.0083 | −0.0022 |
| −0.16 | −0.0452 | −0.0067 | −0.0018 |
| −0.14 | −0.0354 | −0.0052 | −0.0014 |
| −0.12 | −0.0265 | −0.0038 | −0.0010 |
| −0.10 | −0.0188 | −0.0026 | −0.0007 |
| −0.08 | −0.0122 | −0.0017 | −0.0005 |
| −0.06 | −0.0069 | −0.0009 | −0.0003 |
| −0.04 | −0.0031 | −0.0004 | −0.0001 |
| −0.02 | −0.0008 | −0.0001 | 0.0000 |
| 0.00 | 0.0000 | 0.0000 | 0.0000 |
| 0.02 | −0.0008 | −0.0001 | 0.0000 |
| 0.04 | −0.0031 | −0.0004 | −0.0001 |
| 0.06 | −0.0069 | −0.0009 | −0.0003 |
| 0.08 | −0.0122 | −0.0017 | −0.0005 |
| 0.10 | −0.0188 | −0.0026 | −0.0007 |
| 0.12 | −0.0265 | −0.0038 | −0.0010 |
| 0.14 | −0.0354 | −0.0052 | −0.0014 |
| 0.16 | −0.0452 | −0.0067 | −0.0018 |
| 0.18 | −0.0557 | −0.0083 | −0.0022 |
| 0.20 | −0.0668 | −0.0101 | −0.0026 |
| 0.22 | −0.0782 | −0.0119 | −0.0030 |
| 0.24 | −0.0897 | −0.0138 | −0.0033 |

Its rise is its mean move away from the gap at ±0.04 Å⁻¹, and a parabola has m/mₑ = 3.81 eV Å² × k² over that rise. These masses are the fitted series' at this one point, and the next section's average over all the warm carriers.

| Along | Rise (meV) | Mass (mₑ) |
| --- | --- | --- |
| [0 −1 0] | 3.10 | 2.0 |
| [−1 0 0] | 0.40 | 15 |
| [1 1 2] | 0.10 | flat |

The band at the electrons' edge, in eV from that edge, through k = (0.5, 0, 0.5):

| Distance (Å⁻¹) | Along [−1 0 0] | Along [0 1 0] | Along [1 1 2] |
| --- | --- | --- | --- |
| −0.24 | 0.1074 | 0.0193 | 0.0015 |
| −0.22 | 0.0970 | 0.0179 | 0.0014 |
| −0.20 | 0.0850 | 0.0162 | 0.0012 |
| −0.18 | 0.0722 | 0.0144 | 0.0011 |
| −0.16 | 0.0590 | 0.0125 | 0.0009 |
| −0.14 | 0.0461 | 0.0104 | 0.0007 |
| −0.12 | 0.0342 | 0.0083 | 0.0006 |
| −0.10 | 0.0238 | 0.0061 | 0.0004 |
| −0.08 | 0.0152 | 0.0041 | 0.0002 |
| −0.06 | 0.0084 | 0.0024 | 0.0001 |
| −0.04 | 0.0037 | 0.0010 | 0.0000 |
| −0.02 | 0.0008 | 0.0002 | −0.0001 |
| 0.00 | −0.0001 | −0.0001 | −0.0001 |
| 0.02 | 0.0008 | 0.0002 | −0.0001 |
| 0.04 | 0.0037 | 0.0010 | 0.0000 |
| 0.06 | 0.0084 | 0.0024 | 0.0001 |
| 0.08 | 0.0152 | 0.0041 | 0.0002 |
| 0.10 | 0.0238 | 0.0061 | 0.0004 |
| 0.12 | 0.0342 | 0.0083 | 0.0006 |
| 0.14 | 0.0461 | 0.0104 | 0.0007 |
| 0.16 | 0.0590 | 0.0125 | 0.0009 |
| 0.18 | 0.0722 | 0.0144 | 0.0011 |
| 0.20 | 0.0850 | 0.0162 | 0.0012 |
| 0.22 | 0.0970 | 0.0179 | 0.0014 |
| 0.24 | 0.1074 | 0.0193 | 0.0015 |

Its rises and masses are found in the same way.

| Along | Rise (meV) | Mass (mₑ) |
| --- | --- | --- |
| [−1 0 0] | 3.80 | 1.6 |
| [0 1 0] | 1.10 | 5.5 |
| [1 1 2] | 0.10 | flat |

### Effective masses

The mass that counts for conduction averages over every valley and band that the carriers occupy. With one time τ between collisions, σ = ne²τ/m, so the calculated σ/τ and n give the tensor 1/m without any knowledge of τ.

For holes at 300 K, BoltzTraP2 returned these densities and conductivities, with σ/τ in 10¹⁶ S/(m s):

| Fermi level into the band (eV) | Holes per cm³ | xx | xy | xz | yy | yz | zz |
| --- | --- | --- | --- | --- | --- | --- | --- |
| −0.280 | 1.19×10¹⁶ | 0.0012 | 0.0003 | 0.0000 | 0.0162 | −0.0001 | 0.0001 |
| −0.260 | 2.57×10¹⁶ | 0.0025 | 0.0006 | 0.0000 | 0.0351 | −0.0001 | 0.0001 |
| −0.240 | 5.58×10¹⁶ | 0.0054 | 0.0012 | 0.0000 | 0.0760 | −0.0003 | 0.0003 |
| −0.220 | 1.21×10¹⁷ | 0.0118 | 0.0026 | −0.0001 | 0.1648 | −0.0006 | 0.0006 |
| −0.200 | 2.62×10¹⁷ | 0.0256 | 0.0057 | −0.0001 | 0.3572 | −0.0013 | 0.0013 |
| −0.180 | 5.68×10¹⁷ | 0.0554 | 0.0123 | −0.0002 | 0.7742 | −0.0029 | 0.0027 |
| −0.160 | 1.23×10¹⁸ | 0.1201 | 0.0266 | −0.0005 | 1.6772 | −0.0062 | 0.0059 |
| −0.140 | 2.67×10¹⁸ | 0.2599 | 0.0575 | −0.0011 | 3.6312 | −0.0135 | 0.0127 |
| −0.120 | 5.76×10¹⁸ | 0.5614 | 0.1238 | −0.0024 | 7.8512 | −0.0291 | 0.0274 |
| −0.100 | 1.24×10¹⁹ | 1.2079 | 0.2637 | −0.0051 | 16.9255 | −0.0627 | 0.0589 |
| −0.080 | 2.66×10¹⁹ | 2.5772 | 0.5509 | −0.0109 | 36.2603 | −0.1337 | 0.1252 |
| −0.060 | 5.64×10¹⁹ | 5.4029 | 1.1030 | −0.0226 | 76.6769 | −0.2802 | 0.2608 |

Between those rows, the 1.0×10¹⁷ holes per cm³ of a net doping of 10¹⁷ have this σ/τ, in the same unit:

```
    0.009758     0.002169    -0.000042
    0.002169     0.136243    -0.000506
   -0.000042    -0.000506     0.000477
```

Dividing by ne²/mₑ = 0.2818, also in that unit, gives 1/m in 1/mₑ:

```
    0.03463     0.00770    -0.00015
    0.00770     0.48349    -0.00180
   -0.00015    -0.00180     0.00169
```

Its principal masses are 2.1 along [0 1 0], 29 along [1 0 0] and over 30 along [1 1 2]. The conductivity mass of grains side by side is their harmonic mean, 5.77 mₑ. The Fermi level lies 0.225 eV from the edge, inside the gap, where one parabolic band of free electrons would hold 4.18×10¹⁵ per cm³. The density-of-states mass is therefore (1.00×10¹⁷/4.18×10¹⁵)^(2/3) = 8.30 mₑ.

With four different tenths of the k-points left out of the fit, though never the two at the edges, the conductivity mass is 5.773, 5.775, 5.769 and 5.767. Its largest change, 0.0047 mₑ, is taken as the error from the sampling.

For electrons at 300 K, BoltzTraP2 returned these densities and conductivities, with σ/τ in 10¹⁶ S/(m s):

| Fermi level into the band (eV) | Electrons per cm³ | xx | xy | xz | yy | yz | zz |
| --- | --- | --- | --- | --- | --- | --- | --- |
| −0.270 | 1.31×10¹⁶ | 0.0216 | 0.0006 | 0.0000 | 0.0016 | 0.0000 | 0.0000 |
| −0.250 | 2.83×10¹⁶ | 0.0469 | 0.0014 | −0.0001 | 0.0035 | 0.0000 | 0.0000 |
| −0.230 | 6.14×10¹⁶ | 0.1016 | 0.0030 | −0.0001 | 0.0076 | 0.0000 | 0.0001 |
| −0.210 | 1.33×10¹⁷ | 0.2202 | 0.0065 | −0.0003 | 0.0164 | −0.0001 | 0.0001 |
| −0.190 | 2.88×10¹⁷ | 0.4772 | 0.0140 | −0.0005 | 0.0356 | −0.0002 | 0.0003 |
| −0.170 | 6.25×10¹⁷ | 1.0340 | 0.0303 | −0.0012 | 0.0771 | −0.0004 | 0.0006 |
| −0.150 | 1.35×10¹⁸ | 2.2396 | 0.0655 | −0.0026 | 0.1670 | −0.0008 | 0.0012 |
| −0.130 | 2.93×10¹⁸ | 4.8460 | 0.1415 | −0.0055 | 0.3610 | −0.0017 | 0.0026 |
| −0.110 | 6.32×10¹⁸ | 10.4640 | 0.3042 | −0.0119 | 0.7783 | −0.0036 | 0.0056 |
| −0.090 | 1.36×10¹⁹ | 22.4954 | 0.6475 | −0.0257 | 1.6677 | −0.0077 | 0.0119 |
| −0.070 | 2.90×10¹⁹ | 47.9109 | 1.3506 | −0.0550 | 3.5272 | −0.0163 | 0.0250 |
| −0.050 | 6.08×10¹⁹ | 100.1050 | 2.7006 | −0.1158 | 7.2683 | −0.0334 | 0.0509 |

Between those rows, the 1.0×10¹⁷ electrons per cm³ of a net doping of 10¹⁷ have this σ/τ, in the same unit:

```
    0.165558     0.004853    -0.000189
    0.004853     0.012337    -0.000057
   -0.000189    -0.000057     0.000088
```

Dividing by ne²/mₑ = 0.2818, also in that unit, gives 1/m in 1/mₑ:

```
    0.58752     0.01722    -0.00067
    0.01722     0.04378    -0.00020
   -0.00067    -0.00020     0.00031
```

Its principal masses are 1.7 along [1 0 0], 23 along [0 1 0] and over 30 along [1 1 2]. The conductivity mass of grains side by side is their harmonic mean, 4.75 mₑ. The Fermi level lies 0.217 eV from the edge, inside the gap, where one parabolic band of free electrons would hold 5.60×10¹⁵ per cm³. The density-of-states mass is therefore (1.00×10¹⁷/5.60×10¹⁵)^(2/3) = 6.84 mₑ.

With four different tenths of the k-points left out of the fit, though never the two at the edges, the conductivity mass is 4.733, 4.752, 4.741 and 4.738. Its largest change, 0.017 mₑ, is taken as the error from the sampling. BoltzTraP2's four fits and sums, for both carriers, took 14 s on 4 CPUs (Intel Xeon).

Hotter carriers reach further from the edge, where a band is no longer a parabola and other valleys begin:

| Carriers | T (K) | Lightest | Middle | Heaviest | Conductivity mass | Density-of-states mass |
| --- | --- | --- | --- | --- | --- | --- |
| holes | 300 | 2.07 | 29.0 | over 30 | 5.77 | 8.30 |
| holes | 600 | 2.56 | over 30 | over 30 | 7.18 | 6.36 |
| holes | 900 | 3.25 | over 30 | over 30 | 9.08 | 5.28 |
| electrons | 300 | 1.70 | 23.1 | over 30 | 4.75 | 6.84 |
| electrons | 600 | 2.40 | 16.2 | over 30 | 6.26 | 5.64 |
| electrons | 900 | 3.40 | 13.8 | over 30 | 8.18 | 5.15 |

### The undoped crystal

A band holds carriers as N = 2(m kT/2πħ²)^(3/2) levels at its edge would, with m the density-of-states mass above. Heat then excites nᵢ = √(N_c N_v) exp(−E_g/2kT) of each kind. The gap is 6.446 + 4.097 = 10.543 eV, with the correction from the dielectric-dependent hybrid of r²SCAN, and is kept at its value for atoms at rest. Hybrids differ in how much exact exchange they mix in, and so in the gap. In the calculation of this polymorph's optics, HSE06 widens it by 7.376 − 6.425 = 0.951 eV. That would multiply nᵢ at 300 K by exp((4.097 − 0.951) eV/2kT), which is about 2.7×10²⁶, and shows how uncertain nᵢ is.

| T (K) | N_c (per cm³) | N_v (per cm³) | E_g/2kT | nᵢ (per cm³) | Fermi level above the valence top (eV) |
| --- | --- | --- | --- | --- | --- |
| 300 | 4.48×10²⁰ | 6.01×10²⁰ | 203.92 | 1.43×10⁻⁶⁸ | 5.275 |
| 600 | 9.52×10²⁰ | 1.14×10²¹ | 101.96 | 5.46×10⁻²⁴ | 5.276 |
| 900 | 1.52×10²¹ | 1.58×10²¹ | 67.97 | 4.69×10⁻⁹ | 5.273 |

### Limits

A mass's error bar is its largest change when a tenth of the k-points is left out of the fit. That covers the sampling alone, and not the functional or the model. Spin–orbit coupling is left out of S2, though heavy elements make up much of a band edge in the run that relaxed the cell, so that side's mass is uncertain. No Boltzmann mobility is given for holes. The holes' conductivity mass is over 3 electron masses, so they would go only about an atomic spacing between collisions, and band transport doesn't describe them. No Boltzmann mobility is given for electrons. The electrons' conductivity mass is over 3 electron masses, so they would go only about an atomic spacing between collisions, and band transport doesn't describe them. Whether the crystal can be doped is a question for its defects.

## Thermoelectric transport in NaB4SbF16 (S2)

The bands are VASP's, in r²SCAN, with a Hubbard U where the polymorph has one.

The values are those of state S2, which stands for the polymorph. The bands, and any rates of scattering, are those of the calculation of the carriers.

### From the bands alone

The Seebeck coefficient S is the mean entropy that a carrier takes with it, over its charge. It depends on how the time between collisions changes with energy, and not on its size, so with few carriers, all of one kind, the bands nearly settle it. Rigid bands are filled to each doping. Two simple models show how much it hangs on the scattering: one time for all carriers, and a rate in proportion to the density of states, as sound waves give. σ/τ is the conductivity for each second of that one time. A mean S is tr(σS)/tr σ, in which each direction counts by its conductivity, so off-diagonal terms can put it outside the three entries shown. The second model's rate can turn the sign of S, which is that model's doing and no prediction. Where heat excites about as many carriers as the doping gives, electrons and holes cancel in S, which then hangs on the gap and on the ratio of their times.

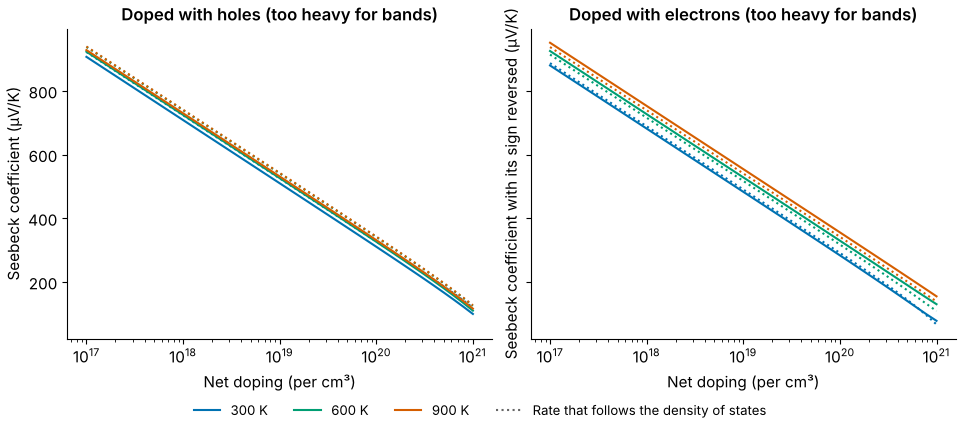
The Seebeck coefficient of NaB4SbF16 (S2) from its bands alone, for grains side by side. Solid lines give every carrier the same time between collisions, and dotted ones a rate of scattering in proportion to the density of states. Where the carriers are too heavy for bands, the values are only formal.

With holes, which are too heavy for band transport, so that these are formal values, BoltzTraP2's sums give the following, with S in μV/K:

| T (K) | Net doping per cm³ | Fermi level into the band (eV) | S xx | S yy | S zz | Mean S | Mean S in the second model | σ/τ (S/(m s)) |
| --- | --- | --- | --- | --- | --- | --- | --- | --- |
| 300 | 10¹⁷ | −0.225 | +882 | +910 | +860 | +907 | +922 | 4.88×10¹⁴ |
| 300 | 3×10¹⁷ | −0.197 | +787 | +815 | +766 | +812 | +827 | 1.46×10¹⁵ |
| 300 | 10¹⁸ | −0.165 | +683 | +711 | +662 | +708 | +724 | 4.88×10¹⁵ |
| 300 | 3×10¹⁸ | −0.137 | +589 | +617 | +567 | +614 | +629 | 1.46×10¹⁶ |
| 300 | 10¹⁹ | −0.106 | +485 | +513 | +464 | +510 | +525 | 4.88×10¹⁶ |
| 300 | 3×10¹⁹ | −0.077 | +390 | +418 | +369 | +415 | +431 | 1.46×10¹⁷ |
| 300 | 10²⁰ | −0.044 | +286 | +313 | +266 | +310 | +327 | 4.85×10¹⁷ |
| 300 | 3×10²⁰ | −0.012 | +192 | +215 | +173 | +213 | +232 | 1.43×10¹⁸ |
| 300 | 10²¹ | +0.037 | +95 | +99 | +80 | +99 | +119 | 4.45×10¹⁸ |
| 600 | 10¹⁷ | −0.483 | +927 | +922 | +930 | +923 | +938 | 3.92×10¹⁴ |
| 600 | 3×10¹⁷ | −0.426 | +832 | +828 | +835 | +828 | +843 | 1.18×10¹⁵ |
| 600 | 10¹⁸ | −0.364 | +729 | +724 | +732 | +725 | +739 | 3.92×10¹⁵ |
| 600 | 3×10¹⁸ | −0.307 | +634 | +629 | +637 | +630 | +645 | 1.18×10¹⁶ |
| 600 | 10¹⁹ | −0.245 | +530 | +525 | +533 | +526 | +541 | 3.92×10¹⁶ |
| 600 | 3×10¹⁹ | −0.187 | +435 | +430 | +439 | +431 | +446 | 1.17×10¹⁷ |
| 600 | 10²⁰ | −0.123 | +331 | +325 | +336 | +326 | +341 | 3.88×10¹⁷ |
| 600 | 3×10²⁰ | −0.061 | +236 | +227 | +243 | +228 | +243 | 1.13×10¹⁸ |
| 600 | 10²¹ | +0.021 | +128 | +107 | +150 | +110 | +125 | 3.38×10¹⁸ |
| 900 | 10¹⁷ | −0.750 | +945 | +926 | +1006 | +928 | +939 | 3.10×10¹⁴ |
| 900 | 3×10¹⁷ | −0.665 | +851 | +831 | +911 | +834 | +845 | 9.31×10¹⁴ |
| 900 | 10¹⁸ | −0.571 | +747 | +728 | +808 | +730 | +741 | 3.10×10¹⁵ |
| 900 | 3×10¹⁸ | −0.486 | +652 | +633 | +714 | +635 | +646 | 9.30×10¹⁵ |
| 900 | 10¹⁹ | −0.393 | +548 | +529 | +610 | +531 | +542 | 3.10×10¹⁶ |
| 900 | 3×10¹⁹ | −0.307 | +454 | +434 | +516 | +436 | +447 | 9.26×10¹⁶ |
| 900 | 10²⁰ | −0.211 | +349 | +329 | +414 | +331 | +342 | 3.06×10¹⁷ |
| 900 | 3×10²⁰ | −0.121 | +253 | +231 | +323 | +233 | +244 | 8.88×10¹⁷ |
| 900 | 10²¹ | −0.005 | +144 | +112 | +236 | +116 | +127 | 2.58×10¹⁸ |

With four different tenths of the k-points left out of the fit, the mean S at 300 K and 10¹⁹ holes per cm³ is +510.1, +510.0, +510.1 and +509.9.

With electrons, which are too heavy for band transport, so that these are formal values, BoltzTraP2's sums give the following, with S in μV/K:

| T (K) | Net doping per cm³ | Fermi level into the band (eV) | S xx | S yy | S zz | Mean S | Mean S in the second model | σ/τ (S/(m s)) |
| --- | --- | --- | --- | --- | --- | --- | --- | --- |
| 300 | 10¹⁷ | −0.217 | −880 | −893 | −832 | −880 | −887 | 5.93×10¹⁴ |
| 300 | 3×10¹⁷ | −0.189 | −786 | −799 | −738 | −785 | −792 | 1.78×10¹⁵ |
| 300 | 10¹⁸ | −0.158 | −682 | −696 | −634 | −681 | −689 | 5.93×10¹⁵ |
| 300 | 3×10¹⁸ | −0.129 | −587 | −601 | −540 | −587 | −594 | 1.78×10¹⁶ |
| 300 | 10¹⁹ | −0.098 | −483 | −498 | −436 | −483 | −490 | 5.93×10¹⁶ |
| 300 | 3×10¹⁹ | −0.069 | −388 | −405 | −342 | −388 | −395 | 1.77×10¹⁷ |
| 300 | 10²⁰ | −0.036 | −283 | −308 | −239 | −283 | −291 | 5.86×10¹⁷ |
| 300 | 3×10²⁰ | −0.002 | −184 | −236 | −150 | −186 | −193 | 1.71×10¹⁸ |
| 300 | 10²¹ | +0.054 | −65 | −223 | −111 | −78 | −66 | 4.94×10¹⁸ |
| 600 | 10¹⁷ | −0.474 | −910 | −1029 | −964 | −925 | −914 | 4.51×10¹⁴ |
| 600 | 3×10¹⁷ | −0.417 | −815 | −934 | −872 | −831 | −819 | 1.35×10¹⁵ |
| 600 | 10¹⁸ | −0.355 | −711 | −831 | −770 | −727 | −716 | 4.50×10¹⁵ |
| 600 | 3×10¹⁸ | −0.298 | −617 | −736 | −675 | −632 | −621 | 1.35×10¹⁶ |
| 600 | 10¹⁹ | −0.235 | −513 | −632 | −572 | −528 | −517 | 4.50×10¹⁶ |
| 600 | 3×10¹⁹ | −0.178 | −418 | −538 | −478 | −434 | −422 | 1.35×10¹⁷ |
| 600 | 10²⁰ | −0.114 | −313 | −435 | −377 | −330 | −317 | 4.43×10¹⁷ |
| 600 | 3×10²⁰ | −0.052 | −216 | −341 | −291 | −234 | −220 | 1.29×10¹⁸ |
| 600 | 10²¹ | +0.029 | −106 | −233 | −211 | −130 | −108 | 3.76×10¹⁸ |
| 900 | 10¹⁷ | −0.747 | −933 | −1025 | −1037 | −951 | −938 | 3.44×10¹⁴ |
| 900 | 3×10¹⁷ | −0.662 | −838 | −930 | −942 | −857 | −843 | 1.03×10¹⁵ |
| 900 | 10¹⁸ | −0.568 | −734 | −827 | −839 | −753 | −739 | 3.44×10¹⁵ |
| 900 | 3×10¹⁸ | −0.483 | −640 | −732 | −744 | −658 | −644 | 1.03×10¹⁶ |
| 900 | 10¹⁹ | −0.390 | −536 | −628 | −640 | −554 | −541 | 3.44×10¹⁶ |
| 900 | 3×10¹⁹ | −0.304 | −441 | −533 | −546 | −460 | −446 | 1.03×10¹⁷ |
| 900 | 10²⁰ | −0.209 | −337 | −429 | −443 | −356 | −342 | 3.39×10¹⁷ |
| 900 | 3×10²⁰ | −0.119 | −241 | −332 | −351 | −260 | −246 | 9.87×10¹⁷ |
| 900 | 10²¹ | −0.009 | −133 | −219 | −254 | −155 | −139 | 2.94×10¹⁸ |

With four different tenths of the k-points left out of the fit, the mean S at 300 K and 10¹⁹ electrons per cm³ is −482.5, −482.8, −482.7 and −482.8.

### Limits

The error bar on a Seebeck coefficient from the bands alone is its largest change when a tenth of the k-points is left out of the fit. That covers the sampling alone, and not the functional or the model. Spin–orbit coupling is left out of S2, though heavy elements make up much of a band edge in the run that relaxed the cell, so that side's mass is uncertain. No power factor is given for holes. The holes' conductivity mass is over 3 electron masses, so they would go only about an atomic spacing between collisions, and band transport doesn't describe them. No power factor is given for electrons. The electrons' conductivity mass is over 3 electron masses, so they would go only about an atomic spacing between collisions, and band transport doesn't describe them. The holes are so heavy that they may hop, and the Seebeck coefficient of a band then doesn't apply. The electrons are so heavy that they may hop, and the Seebeck coefficient of a band then doesn't apply. The bands are taken as rigid, and as they are at 0 K. Whether the crystal can be doped so far, or survives these temperatures, isn't decided here.
